# Simulated properties of Eu3Nb4CrO16, polymorph S2

The nominal charges in Eu3Nb4CrO16 are Eu +3, Nb +5, Cr +3 and O -2. A structure search gave the polymorphs and their orderings their names. “The learned potential” is the interatomic potential of that search. Our DFT code, like VASP, is a plane-wave DFT code. r²SCAN+EpsX is a hybrid whose share of exact exchange is set by the crystal's calculated ε∞. These logs supplement a report on the compound, whose other calculations supply the inputs that aren't derived here.

S2, an ordered state, as partly relaxed in r²SCAN+rVV10 with no U, in fractional coordinates:
P1; a 5.266, b 5.500, c 20.038, α 88.4, β 87.1, γ 90.0
Eu 0.717 0.781 0.501
Eu 0.264 0.269 0.759
Eu 0.211 0.290 0.501
Eu 0.764 0.751 0.759
Eu 0.264 0.218 0.242
Eu 0.770 0.708 0.242
Nb 0.240 0.821 0.630
Nb 0.739 0.223 0.630
Nb 0.284 0.751 0.371
Nb 0.698 0.247 0.372
Nb 0.219 0.790 0.112
Nb 0.717 0.164 0.112
Nb 0.311 0.812 0.888
Nb 0.811 0.185 0.888
Cr 0.764 0.633 0.000
Cr 0.264 0.343 0.000
O 0.560 0.010 0.311
O 0.907 0.112 0.434
O 0.485 0.957 0.690
O 0.493 0.087 0.571
O 0.535 0.487 0.431
O 0.447 0.511 0.311
O 0.877 0.448 0.568
O 0.100 0.596 0.693
O 0.049 0.614 0.433
O 0.423 0.989 0.431
O 0.993 0.970 0.571
O 0.985 0.074 0.690
O 0.379 0.609 0.567
O 0.600 0.435 0.693
O 0.076 0.886 0.309
O 0.933 0.385 0.309
O 0.044 0.942 0.830
O 0.125 0.123 0.937
O 0.486 0.909 0.171
O 0.404 0.111 0.063
O 0.600 0.373 0.949
O 0.415 0.590 0.826
O 0.929 0.363 0.051
O 0.116 0.557 0.175
O 0.624 0.865 0.938
O 0.545 0.064 0.829
O 0.905 0.853 0.062
O 0.985 0.032 0.171
O 0.429 0.603 0.051
O 0.615 0.384 0.175
O 0.100 0.613 0.949
O 0.915 0.417 0.825
Eu has 8 O at 2.32–2.51 Å; Nb has 4 to 6 O at 1.83–2.30 Å (uncounted ones from 2.31); Cr has 6 O at 1.94–2.00 Å.
By those neighbours, the Eu polyhedra share edges with one another and form sheets; the Nb polyhedra share corners and edges with one another and form isolated groups and chains; the Cr polyhedra share edges with one another and form chains. All the bonds between cations and anions together form a three-dimensional network.

A calculation below may use another cell or other axes, or relax the structure again.

## Magnetism of Eu3Nb4CrO16, polymorph S2

These runs look for the magnetic ground state. They fix a Hubbard U, try several fillings of the open shells, and go on to compare spin orders where there are any to compare.

Starting structure, polymorph S2, from a relaxation in r²SCAN+rVV10 that didn't meet its tolerances
atoms  volume (Å³ an atom)
48     12.069

Our DFT code, linear response in r²SCAN+U, polymorph S2, in a first state, with U in = Cr 4.0 eV, Eu 4.0 eV, cell repeated 2×1×1
Crystal: 96 atoms, lattice volume = 1158.591 Å³
Cr (atom 32 and its equivalents): n₀ = 4.1658, χ₀ = -0.2018 eV⁻¹, χ = -0.1169 eV⁻¹, U = 3.597 eV
Cr (atom 33 and its equivalents): n₀ = 4.1649, χ₀ = -0.2020 eV⁻¹, χ = -0.1170 eV⁻¹, U = 3.598 eV
Eu (atom 42 and its equivalents): n₀ = 6.0920, χ₀ = -0.0486 eV⁻¹, χ = -0.0431 eV⁻¹, U = 2.640 eV
Eu (atom 43 and its equivalents): n₀ = 6.0901, χ₀ = -0.0487 eV⁻¹, χ = -0.0432 eV⁻¹, U = 2.654 eV
Eu (atom 44 and its equivalents): n₀ = 6.0920, χ₀ = -0.0486 eV⁻¹, χ = -0.0431 eV⁻¹, U = 2.638 eV
Eu (atom 45 and its equivalents): n₀ = 6.0901, χ₀ = -0.0486 eV⁻¹, χ = -0.0430 eV⁻¹, U = 2.648 eV
Eu (atom 46 and its equivalents): n₀ = 6.0906, χ₀ = -0.0504 eV⁻¹, χ = -0.0443 eV⁻¹, U = 2.723 eV
Eu (atom 47 and its equivalents): n₀ = 6.0904, χ₀ = -0.0501 eV⁻¹, χ = -0.0441 eV⁻¹, U = 2.712 eV

Our DFT code, linear response in r²SCAN+U, polymorph S2, in the lowest state of an earlier search, with U in = Cr 3.6 eV, Eu 2.67 eV, cell repeated 2×1×1
Crystal: 96 atoms, lattice volume = 1158.591 Å³
Cr (atom 32 and its equivalents): n₀ = 4.1773, χ₀ = -0.2055 eV⁻¹, χ = -0.1180 eV⁻¹, U = 3.613 eV
Cr (atom 33 and its equivalents): n₀ = 4.1765, χ₀ = -0.2057 eV⁻¹, χ = -0.1180 eV⁻¹, U = 3.614 eV
Eu (atom 42 and its equivalents): n₀ = 6.1182, χ₀ = -0.0671 eV⁻¹, χ = -0.0551 eV⁻¹, U = 3.262 eV
Eu (atom 43 and its equivalents): n₀ = 6.1166, χ₀ = -0.0688 eV⁻¹, χ = -0.0560 eV⁻¹, U = 3.324 eV
Eu (atom 44 and its equivalents): n₀ = 6.1181, χ₀ = -0.0672 eV⁻¹, χ = -0.0551 eV⁻¹, U = 3.253 eV
Eu (atom 45 and its equivalents): n₀ = 6.1165, χ₀ = -0.0685 eV⁻¹, χ = -0.0558 eV⁻¹, U = 3.313 eV
Eu (atom 46 and its equivalents): n₀ = 6.1179, χ₀ = -0.0720 eV⁻¹, χ = -0.0578 eV⁻¹, U = 3.411 eV
Eu (atom 47 and its equivalents): n₀ = 6.1176, χ₀ = -0.0715 eV⁻¹, χ = -0.0575 eV⁻¹, U = 3.397 eV

Our DFT code, linear response in r²SCAN+U, polymorph S2, in the lowest state of the search below, with U in = Cr 3.61 eV, Eu 3.33 eV, cell repeated 2×1×1
Crystal: 96 atoms, lattice volume = 1158.591 Å³
Cr (atom 32 and its equivalents): n₀ = 4.1771, χ₀ = -0.2052 eV⁻¹, χ = -0.1179 eV⁻¹, U = 3.608 eV
Cr (atom 33 and its equivalents): n₀ = 4.1762, χ₀ = -0.2053 eV⁻¹, χ = -0.1179 eV⁻¹, U = 3.609 eV
Eu (atom 42 and its equivalents): n₀ = 6.1045, χ₀ = -0.0571 eV⁻¹, χ = -0.0489 eV⁻¹, U = 2.956 eV
Eu (atom 43 and its equivalents): n₀ = 6.1027, χ₀ = -0.0579 eV⁻¹, χ = -0.0493 eV⁻¹, U = 2.999 eV
Eu (atom 44 and its equivalents): n₀ = 6.1045, χ₀ = -0.0571 eV⁻¹, χ = -0.0489 eV⁻¹, U = 2.956 eV
Eu (atom 45 and its equivalents): n₀ = 6.1026, χ₀ = -0.0577 eV⁻¹, χ = -0.0492 eV⁻¹, U = 2.991 eV
Eu (atom 46 and its equivalents): n₀ = 6.1036, χ₀ = -0.0602 eV⁻¹, χ = -0.0508 eV⁻¹, U = 3.078 eV
Eu (atom 47 and its equivalents): n₀ = 6.1034, χ₀ = -0.0599 eV⁻¹, χ = -0.0506 eV⁻¹, U = 3.061 eV

U by element, polymorph S2. The U used comes from the state before the last search, as the mean over that element's sites, and the last column is how far it moves when recalculated in that search's lowest state
element  U used (eV)  from             change (eV)
Cr       3.61         linear response  0.0
Eu       3.33         linear response  -0.32

Occupation-matrix control in r²SCAN+U, polymorph S2, Cr with 3 electrons: 12 of 12 starts converged (the shell has 10 high-spin fillings), and the lowest 10 are listed
start                  above lowest (eV an ion)  gap (eV)  moments (μB)
↑ z2 xz yz, ↓ none     0.0000                    0.91      Cr +2.43,+2.43 Eu |m| 5.91 to 5.92
↑ z2 yz xy, ↓ none     0.0000                    0.91      Cr +2.43,+2.43 Eu |m| 5.91 to 5.92
↑ z2 yz x2-y2, ↓ none  0.0000                    0.91      Cr +2.43,+2.43 Eu |m| 5.91 to 5.92
↑ z2 xz x2-y2, ↓ none  0.0000                    0.91      Cr +2.43,+2.43 Eu |m| 5.91 to 5.92
↑ z2 x2-y2 xy, ↓ none  0.0000                    0.91      Cr +2.43,+2.43 Eu |m| 5.91 to 5.92
↑ xz x2-y2 xy, ↓ none  0.0001                    0.91      Cr +2.43,+2.43 Eu |m| 5.91 to 5.92
↑ yz x2-y2 xy, ↓ none  0.0002                    0.90      Cr +2.43,+2.43 Eu |m| 5.91 to 5.92
↑ z2 xz xy, ↓ none     0.0003                    0.90      Cr +2.43,+2.43 Eu |m| 5.91 to 5.92
↑ xz yz xy, ↓ none     0.0656                    0.78      Cr +2.43,+2.43 Eu |m| 5.89 to 5.92
↑ xz yz x2-y2, ↓ none  0.0678                    0.77      Cr +2.43,+2.43 Eu |m| 5.89 to 5.92

Occupation-matrix control in r²SCAN+U, polymorph S2, Eu with 6 electrons: 11 of 11 starts converged, and the lowest 11 end within 1 meV an ion of each other
above lowest (eV an ion)  gap (eV)  moments (μB)
0.0000                    0.92      Cr +2.43,+2.43 Eu |m| 5.91 to 5.92

U-ramping in r²SCAN+U, polymorph S2
share of U  E (eV)         gap (eV)
0           not converged

The routes to the ground state at that U, polymorph S2. Each is named for its start, which the run is free to leave. The fillings tried have the nominal charge's count of electrons, or one within an electron of it. Where none of them beat the state that the search began with, an element's lowest filling is that state's
route                          E (eV)         gap (eV)  moments (μB)
lowest of all                  -114206.90154  0.916     Cr +2.43,+2.43 Eu +5.91,+5.91,-5.91,+5.91,+5.92,+5.92
each element's lowest filling  -114206.90017  0.904     Cr +2.43,+2.43 Eu +5.91,+5.91,+5.91,+5.91,+5.92,+5.92
Our code's search              -114206.90152  0.917     Cr +2.43,+2.43 Eu +5.91,+5.91,-5.91,+5.91,+5.92,+5.92
U-ramping                      not converged            none

Unlike fillings after relaxation of the cell and atoms in r²SCAN+U+D4, polymorph S2. The spin orders are calculated on filling 2
state      atoms  volume (Å³ an atom)  space group  E (eV)         gap (eV)  moments (μB)
filling 1  48     12.097               P1           -114211.39997  1.685     Cr +2.49,+2.49 Eu +5.91,+5.91,+5.91,+5.91,+5.91,+5.92
filling 2  48     12.097               P1           -114211.39997  1.685     Cr +2.49,+2.49 Eu +5.91,+5.91,+5.91,+5.91,+5.91,+5.92

The primitive cell to which the supercells and wavevectors below refer, and its spins, polymorph S2
a =   5.2724  -0.0005  -0.0080  (Å; length 5.272)
b =   0.0009   5.5074  -0.0137  (Å; length 5.507)
c =   1.0985   0.5707  19.9936  (Å; length 20.032)
element  fractional position   moment (μB)
Cr       0.7649 0.6344 0.0004  +2.49
Cr       0.2645 0.3410 0.0004  +2.49
Eu       0.7202 0.7796 0.5003  +5.91
Eu       0.2610 0.2696 0.7589  +5.91
Eu       0.2137 0.2884 0.5003  +5.91
Eu       0.7614 0.7513 0.7589  +5.91
Eu       0.2651 0.2211 0.2421  +5.91
Eu       0.7719 0.7109 0.2421  +5.92

Collinear spin orders in r²SCAN+U, polymorph S2, with the occupation matrices held (which in tests changed such energies by up to about a third): the lowest 14 of 33, each against parallel spins in its own supercell (rows of the matrix on the primitive cell)
supercell    spins             above parallel (meV a primitive cell)  gap (eV)
100/011/002  duudduudududduud  -2.954                                 1.74
100/010/001  uuuddudu          -2.721                                 1.68
100/010/001  uuuuddud          -2.436                                 1.69
100/011/002  duduuuddududdduu  -1.516                                 1.74
100/011/002  udddduudduuuuddu  -1.466                                 1.75
100/011/002  udduudddduudduuu  -1.456                                 1.74
100/011/002  uduuuudddudddduu  -1.248                                 1.74
101/011/002  uududuuuuuududdd  -1.193                                 1.71
100/010/001  uududuuu          0.251                                  1.69
100/011/002  udduduuudududuuu  0.474                                  1.74
100/010/001  uudddddd          1.268                                  1.68
100/010/001  uuududdd          1.508                                  1.70
101/011/002  dudduuduudduudud  8.423                                  1.78
101/011/002  duuddduuudduuudd  8.532                                  1.78

The order that is called the lowest from here on, polymorph S2
duudduudududduud in 100/011/002

Heisenberg fit, E = −Σ J s·s′ over pairs of unit spins within 7.0 Å, polymorph S2: 33 orders, rms energy 12.333 meV, rms miss of an order that is left out 0.187 meV
pair   distance (Å)  pairs a cell  J (meV)         error (meV)
Cr–Cr  3.09–3.09     2             4.888           0.014
Cr–Cr  4.70–4.70     2             -0.052          0.013
Cr–Cr  5.27–5.27     2             0.125           0.017
Cr–Cr  5.51–5.51     2             -0.022          0.015
Cr–Eu  4.86–4.87     4             0.033           0.009
Cr–Eu  5.78–5.80     4             0.012           0.008
Cr–Eu  6.03–6.05     4             -0.007          0.008
Cr–Eu  6.33–6.35     4             0.006           0.008
Cr–Eu  6.56–6.57     4             0.020           0.008
Cr–Eu  6.93–6.98     8             0.053           0.005
Eu–Eu  3.74–3.83     8             -0.141          0.006
Eu–Eu  3.87–3.89     4             -0.137          0.010
Eu–Eu  5.19–5.27     10            0.008           0.004
Eu–Eu  5.51–5.51     6             -0.013          0.005
Eu–Eu  6.19–6.27     8             -0.001          0.004
Eu–Eu  6.61–6.69     8             not determined

Our DFT code, HSE06, polymorph S2, the lowest order, run in supercell 100/011/002
Crystal: 96 atoms, lattice volume = 1161.293 Å³
Magnetization: 0.0000 μB (426.0000 up, 426.0000 down)
Absolute magnetization: 85.8534 μB (∫|ρ↑−ρ↓|, with the PAW one-centre terms)
E sigma→0 (E₀):  -228017.505967 eV

Our DFT code, HSE06, polymorph S2, a rival (uuuddudu in 100/010/001), run in supercell 100/011/002
Crystal: 96 atoms, lattice volume = 1161.293 Å³
Magnetization: 12.0000 μB (432.0000 up, 420.0000 down)
Absolute magnetization: 85.8904 μB (∫|ρ↑−ρ↓|, with the PAW one-centre terms)
E sigma→0 (E₀):  -228017.502437 eV

The lowest order after its own relaxation in r²SCAN+U+D4, polymorph S2. A supercell has its own k-mesh, so this energy doesn't compare with the primitive cell's
state         atoms  volume (Å³ an atom)  space group  E (eV)         gap (eV)  moments (μB)
lowest order  96     12.097               P1           -228422.80696  1.743     Cr -2.49,+2.49,+2.49,-2.49 Eu |m| 5.91 to 5.92



Our DFT code, the run with spin–orbit coupling, polymorph S2. Fully relativistic potentials give this energy a zero of its own.
r²SCAN+U gives a shell that isn't half full too little orbital moment, in an f shell by several times, so its orbital and total moments here are unreliable
Magnetization: |M| = 0.0021 μB,  M = (-0.0000, -0.0021, -0.0003) μB
E sigma→0 (E₀):  -228105.483680 eV
--- Hubbard shell moments (per corrected site; Tr N in electrons; μ in μ_B) ---
  shell 0 (Cr): Tr N=4.1542  μ_S=(-2.8941, +0.0000, -0.0000)  μ_L=(+0.0273, +0.0000, +0.0003)  μ=(-2.8669, +0.0000, +0.0003)
  shell 1 (Cr): Tr N=4.1542  μ_S=(+2.8941, +0.0000, +0.0000)  μ_L=(-0.0273, +0.0000, -0.0003)  μ=(+2.8668, +0.0000, -0.0003)
  shell 2 (Eu): Tr N=6.1015  μ_S=(+5.9329, -0.0003, -0.0000)  μ_L=(-0.3651, +0.0044, +0.0000)  μ=(+5.5679, +0.0041, +0.0000)
  shell 3 (Eu): Tr N=6.0994  μ_S=(-5.9313, -0.0000, +0.0000)  μ_L=(+0.3666, -0.0007, -0.0001)  μ=(-5.5647, -0.0007, -0.0000)
  shell 4 (Eu): Tr N=6.1017  μ_S=(-5.9330, -0.0002, -0.0001)  μ_L=(+0.3640, +0.0033, +0.0013)  μ=(-5.5690, +0.0031, +0.0012)
  (the other shells' lines are left out)

Our DFT code, high-frequency dielectric tensor by linear response in HSE06, polymorph S2, and the hybrid's share of exact exchange
  4.665    0.004   -0.085
  0.004    4.434   -0.033
 -0.085   -0.033    4.835
3 / trace = 3 / 13.934 = 0.215
Our DFT code warned that the k-mesh looks too coarse for this response.

On the structure relaxed in r2SCAN+EpsX+D4, polymorph S2 (96 atoms, P1, 11.887 Å³ an atom). The gaps are between the points of a coarse k-mesh, and so are upper limits
method and order                E (eV)         gap (eV)  net moment (μB)  moments (μB)
r2SCAN+EpsX+D4, lowest order    -228375.01699  3.938     0.0              Cr -2.45,+2.45,+2.45,-2.45 Eu |m| 5.91 to 5.92
r2SCAN+EpsX+D4, parallel spins  -228375.00742  3.828     60.0             Cr +2.45,+2.45,+2.45,+2.45 Eu |m| 5.91 to 5.92
HSE06+D4, lowest order          -228037.58649  2.976     0.0              Cr -2.44,+2.44,+2.44,-2.44 Eu |m| 5.89 to 5.90
runs in which some moments turned over or changed size, to under a third, and which so ended in another state than they started in: the second row

The lowest order's own cell after that relaxation, and its moments over 0.3 μB, polymorph S2
a =  -5.2425   0.0005   0.0091  (Å; length 5.243)
b =   0.0019  10.9521  -0.0254  (Å; length 10.952)
c =  -1.0869   4.9053 -19.8836  (Å; length 20.509)
element  fractional position   moment (μB)
Cr       0.2350 0.3169 0.9996  -2.45
Cr       0.7355 0.6710 0.9996  +2.45
Eu       0.2796 0.6401 0.4997  +5.91
Eu       0.7386 0.5146 0.2407  -5.91
Eu       0.7865 0.3947 0.4997  -5.91
Eu       0.2381 0.7552 0.2407  +5.91
Eu       0.7355 0.2312 0.7584  +5.91
Eu       0.2283 0.4760 0.7584  -5.92
Cr       0.2350 0.8169 0.9996  +2.45
Cr       0.7355 0.1711 0.9996  -2.45
Eu       0.2796 0.1401 0.4997  +5.91
Eu       0.7386 0.0146 0.2407  -5.91
Eu       0.7865 0.8947 0.4997  -5.91
Eu       0.2381 0.2552 0.2407  +5.91
Eu       0.7355 0.7312 0.7584  +5.91
Eu       0.2283 0.9760 0.7584  -5.92

### Limits

An order is the lowest only among the collinear ones that were tried, and on the one state of the open shells that they started from. Any temperature is for classical spins with fitted couplings. For an open f shell that isn't half filled, those leave out the shell's large anisotropy, and the temperature is no prediction.

## Charges and bonding of Eu3Nb4CrO16 in polymorph S2

It is one ordered structure, in space group P1.

Bader's analysis divides space at the surfaces across which the electron density has no gradient, so that each nucleus has a basin. The basins were found in the density of all electrons, rebuilt from the projector-augmented waves, with the weights of Yu and Trinkle in critic2. The smooth valence density was then added up in them, since a grid can't resolve the cusps at the nuclei.

The cell has 48 atoms, and these vectors in Å, which fix the axes x, y and z and all fractional coordinates: a₁ = (5.2656, -0.0004, -0.0141); a₂ = (0.0011, 5.4996, -0.0097); a₃ = (1.0737, 0.5845, 20.0002). The density is that of r²SCAN+rVV10 in VASP at 600 eV, on a 5×4×1 mesh of k-points, and is tabulated on a grid of 80×80×288 points. A Hubbard U − J of 2.9 eV on the d shell of Cr and 5.6 eV on the f shell of Eu is added, as calculated in VASP for this composition (for Cr chosen within the range tried to match half of HSE06's gap; for Eu chosen within the range tried to match HSE06's gap), and the structure is kept as it was relaxed, without a U and with the relaxation's own spins. That relaxation ended with no gap. The spins are in the lowest collinear order that was found for a cell of 48 atoms, with opposed sublattices.

```
       N       E                     dE             d eps       ncg     rms          rms(c)
DAV:   1    -0.801170679397E+03   -0.80117E+03   -0.56119E-04 23450   0.853E-02    0.125E-01
DAV:   2    -0.801170690829E+03   -0.11432E-04   -0.11929E-04 16900   0.391E-02    0.929E-02
DAV:   3    -0.801170691727E+03   -0.89850E-06   -0.18561E-05 11780   0.310E-02    0.721E-02
DAV:   4    -0.801170691854E+03   -0.12676E-06   -0.84803E-06 11010   0.285E-02    0.411E-02
DAV:   5    -0.801170692323E+03   -0.46896E-06   -0.59285E-06 10700   0.204E-02
   1 F= -.80117069E+03 E0= -.80117069E+03  d E =-.108894E-16  mag=     6.0000
```

This is critic2's table, with the atoms in order of atomic number. Volumes are in bohr³, each of 0.14818 Å³. The last column has the valence electrons in each basin, and the columns cp, ncp and mult, which label the sites, aren't used. Nor are Pop and Lap, the sums of the whole density and its Laplacian, which the cusps spoil.

```
* Integrated atomic properties
# Integrable properties 1 to 4
# Id   cp   ncp   Name  Z   mult     Volume            Pop             Lap          electrons
  1    1    1      O    8   --   8.49510233E+01  9.27031643E+00 -1.65366429E-01  7.29052418E+00
  2    2    2      O    8   --   8.86032495E+01  9.23606585E+00  3.35527068E-01  7.20572037E+00
  3    3    3      O    8   --   8.39663031E+01  9.26037966E+00  1.15847928E-01  7.29140127E+00
  4    4    4      O    8   --   8.41704283E+01  9.26881315E+00 -1.52988046E-01  7.29504353E+00
  5    5    5      O    8   --   8.43973380E+01  9.34258695E+00 -7.58184863E-02  7.29444376E+00
  6    6    6      O    8   --   8.43027756E+01  9.28254558E+00  2.22695970E-01  7.29251788E+00
  7    7    7      O    8   --   8.89944202E+01  9.18884306E+00 -9.16308427E-02  7.20988605E+00
  8    8    8      O    8   --   8.83810985E+01  9.18232925E+00 -1.84827084E-01  7.20912171E+00
  9    9    9      O    8   --   8.82427587E+01  9.28615225E+00  5.65259782E-03  7.20976349E+00
  10   10   10     O    8   --   8.48980515E+01  9.34649586E+00  1.32968027E-03  7.29203083E+00
  11   11   11     O    8   --   8.37937894E+01  9.23563744E+00  9.30623946E-02  7.29595242E+00
  12   12   12     O    8   --   8.40125681E+01  9.31671594E+00 -1.67336692E-01  7.29169447E+00
  13   13   13     O    8   --   8.92936560E+01  9.16932785E+00  7.67250736E-02  7.20767598E+00
  14   14   14     O    8   --   8.84350212E+01  9.20001947E+00 -1.42262024E-01  7.20838554E+00
  15   15   15     O    8   --   8.85601258E+01  9.32931544E+00  7.44489852E-01  7.20445821E+00
  16   16   16     O    8   --   8.81603816E+01  9.21019182E+00 -2.24602545E-01  7.20909035E+00
  17   17   17     O    8   --   8.11242658E+01  9.26138101E+00  3.30912299E-02  7.29088481E+00
  18   18   18     O    8   --   8.54541249E+01  9.41013736E+00  1.19358181E-01  7.23448044E+00
  19   19   19     O    8   --   8.15075275E+01  9.34098576E+00 -5.58290985E-01  7.29202085E+00
  20   20   20     O    8   --   8.53391961E+01  9.27531232E+00  2.32444920E-01  7.23360791E+00
  21   21   21     O    8   --   8.07502468E+01  9.23521406E+00  9.08911988E-04  7.21784058E+00
  22   22   22     O    8   --   8.77451646E+01  9.21671410E+00  4.27658563E-02  7.17945460E+00
  23   23   23     O    8   --   8.07199539E+01  9.20639900E+00  2.50424085E-02  7.21779338E+00
  24   24   24     O    8   --   8.82973202E+01  9.13301610E+00 -1.42481432E-01  7.17817903E+00
  25   25   25     O    8   --   8.52407416E+01  9.31902410E+00  6.32142647E-02  7.23418034E+00
  26   26   26     O    8   --   8.10953711E+01  9.29738885E+00  5.58872049E-02  7.29146751E+00
  27   27   27     O    8   --   8.55770419E+01  9.24185362E+00  1.47673314E-01  7.23458928E+00
  28   28   28     O    8   --   8.11712040E+01  9.28430305E+00 -1.69953301E-01  7.29394869E+00
  29   29   29     O    8   --   8.07027925E+01  9.18383877E+00 -5.19714908E-02  7.21758574E+00
  30   30   30     O    8   --   8.85945981E+01  9.15723766E+00  1.62527731E-01  7.17564688E+00
  31   31   31     O    8   --   8.05800517E+01  9.23002339E+00  9.64462478E-02  7.21674898E+00
  32   32   32     O    8   --   8.74962583E+01  9.15700801E+00  4.69509854E-02  7.17948688E+00
  33   33   33     Cr   24  --   5.11236700E+01  2.20014292E+01 -8.03548707E-02  1.20340616E+01
  34   34   34     Cr   24  --   5.11603798E+01  2.17302756E+01 -1.63434521E-01  1.20337722E+01
  35   35   35     Nb   41  --   6.43541208E+01  3.65754754E+01 -5.25865432E-02  1.02086109E+01
  36   36   36     Nb   41  --   6.43243602E+01  3.67491347E+01  4.72468724E-02  1.02082265E+01
  37   37   37     Nb   41  --   6.51646590E+01  4.26471507E+01 -4.19501741E-02  1.02158070E+01
  38   38   38     Nb   41  --   6.51486334E+01  4.04595539E+01 -1.19453709E-01  1.02152265E+01
  39   39   39     Nb   41  --   6.33439171E+01  3.66090957E+01 -1.80528389E-02  1.01705900E+01
  40   40   40     Nb   41  --   6.33845470E+01  3.66386996E+01  1.69912043E-02  1.01713628E+01
  41   41   41     Nb   41  --   6.32488087E+01  3.83773609E+01 -8.06534448E-02  1.01700021E+01
  42   42   42     Nb   41  --   6.33002640E+01  3.83472982E+01 -3.02721236E-02  1.01694177E+01
  43   43   43     Eu   63  --   9.48357602E+01  5.69420140E+01  6.10518739E-03  1.47864852E+01
  44   44   44     Eu   63  --   9.48928471E+01  5.71468200E+01 -1.49544064E-02  1.47844809E+01
  45   45   45     Eu   63  --   9.48672234E+01  6.01777827E+01  1.82555869E-02  1.47862151E+01
  46   46   46     Eu   63  --   9.48308811E+01  5.93349466E+01  1.63910812E-02  1.47845341E+01
  47   47   47     Eu   63  --   9.53966325E+01  5.92898231E+01  2.24508224E-02  1.47828046E+01
  48   48   48     Eu   63  --   9.53517201E+01  5.80404845E+01 -1.98405831E-02  1.47827750E+01
------------------------------------------------------------------------------------------------
  Sum                            3.90928727E+03  9.97142918E+02 -2.89616837E-11  4.25999998E+02
```

critic2 took 3.4 s, reading the grids included, with 16 threads (AMD EPYC).

The basins hold 426.000 of the cell's 426 valence electrons, and fill 579.30 of its 579.30 Å³. An atom's charge is the valence count that the calculation gives it, less the electrons N in its basin. Its radius is that of a sphere of the basin's volume.

The moments are sums of VASP's spin density in soft-edged spheres round the atoms, as large as can be without overlapping (radii Cr 0.88 Å, Eu 1.05 Å). They miss the spin between the spheres, so they can lie below VASP's projected moments.

| Site | Atoms | Fractional position | Valence | N | Charge (e) | Volume (Å³) | Radius (Å) | Moment in a sphere (μB) |
| --- | --- | --- | --- | --- | --- | --- | --- | --- |
| Eu1 | 1 | 0.717 0.781 0.501 | 17 | 14.787 | +2.213 | 14.05 | 1.50 | +5.93 |
| Eu2 | 1 | 0.264 0.269 0.759 | 17 | 14.784 | +2.216 | 14.06 | 1.50 | -5.93 |
| Eu3 | 1 | 0.211 0.290 0.501 | 17 | 14.786 | +2.214 | 14.06 | 1.50 | -5.93 |
| Eu4 | 1 | 0.764 0.751 0.759 | 17 | 14.784 | +2.216 | 14.05 | 1.50 | +5.93 |
| Eu5 | 1 | 0.264 0.218 0.242 | 17 | 14.783 | +2.217 | 14.14 | 1.50 | -5.93 |
| Eu6 | 1 | 0.770 0.708 0.242 | 17 | 14.783 | +2.217 | 14.13 | 1.50 | +5.93 |
| Nb1 | 1 | 0.240 0.821 0.630 | 13 | 10.209 | +2.791 | 9.54 | 1.32 | 0.00 |
| Nb2 | 1 | 0.739 0.223 0.630 | 13 | 10.208 | +2.792 | 9.53 | 1.32 | 0.00 |
| Nb3 | 1 | 0.284 0.751 0.371 | 13 | 10.216 | +2.784 | 9.66 | 1.32 | 0.00 |
| Nb4 | 1 | 0.698 0.247 0.372 | 13 | 10.215 | +2.785 | 9.65 | 1.32 | 0.00 |
| Nb5 | 1 | 0.219 0.790 0.112 | 13 | 10.171 | +2.829 | 9.39 | 1.31 | +0.01 |
| Nb6 | 1 | 0.717 0.164 0.112 | 13 | 10.171 | +2.829 | 9.39 | 1.31 | +0.01 |
| Nb7 | 1 | 0.311 0.812 0.888 | 13 | 10.170 | +2.830 | 9.37 | 1.31 | +0.01 |
| Nb8 | 1 | 0.811 0.185 0.888 | 13 | 10.169 | +2.831 | 9.38 | 1.31 | +0.01 |
| Cr1 | 1 | 0.764 0.633 0.000 | 14 | 12.034 | +1.966 | 7.58 | 1.22 | +2.42 |
| Cr2 | 1 | 0.264 0.343 0.000 | 14 | 12.034 | +1.966 | 7.58 | 1.22 | +2.42 |
| O1 | 1 | 0.560 0.010 0.311 | 6 | 7.290 | -1.290 | 12.59 | 1.44 | 0.00 |
| O2 | 1 | 0.907 0.112 0.434 | 6 | 7.206 | -1.206 | 13.13 | 1.46 | 0.00 |
| O3 | 1 | 0.485 0.957 0.690 | 6 | 7.291 | -1.291 | 12.44 | 1.44 | 0.00 |
| O4 | 1 | 0.493 0.087 0.571 | 6 | 7.295 | -1.295 | 12.47 | 1.44 | 0.00 |
| O5 | 1 | 0.535 0.487 0.431 | 6 | 7.294 | -1.294 | 12.51 | 1.44 | 0.00 |
| O6 | 1 | 0.447 0.511 0.311 | 6 | 7.293 | -1.293 | 12.49 | 1.44 | 0.00 |
| O7 | 1 | 0.877 0.448 0.568 | 6 | 7.210 | -1.210 | 13.19 | 1.47 | 0.00 |
| O8 | 1 | 0.100 0.596 0.693 | 6 | 7.209 | -1.209 | 13.10 | 1.46 | 0.00 |
| O9 | 1 | 0.049 0.614 0.433 | 6 | 7.210 | -1.210 | 13.08 | 1.46 | 0.00 |
| O10 | 1 | 0.423 0.989 0.431 | 6 | 7.292 | -1.292 | 12.58 | 1.44 | 0.00 |
| O11 | 1 | 0.993 0.970 0.571 | 6 | 7.296 | -1.296 | 12.42 | 1.44 | 0.00 |
| O12 | 1 | 0.985 0.074 0.690 | 6 | 7.292 | -1.292 | 12.45 | 1.44 | 0.00 |
| O13 | 1 | 0.379 0.609 0.567 | 6 | 7.208 | -1.208 | 13.23 | 1.47 | 0.00 |
| O14 | 1 | 0.600 0.435 0.693 | 6 | 7.208 | -1.208 | 13.10 | 1.46 | 0.00 |
| O15 | 1 | 0.076 0.886 0.309 | 6 | 7.205 | -1.205 | 13.12 | 1.46 | 0.00 |
| O16 | 1 | 0.933 0.385 0.309 | 6 | 7.209 | -1.209 | 13.06 | 1.46 | 0.00 |
| O17 | 1 | 0.044 0.942 0.830 | 6 | 7.291 | -1.291 | 12.02 | 1.42 | 0.00 |
| O18 | 1 | 0.125 0.123 0.937 | 6 | 7.234 | -1.234 | 12.66 | 1.45 | 0.00 |
| O19 | 1 | 0.486 0.909 0.171 | 6 | 7.292 | -1.292 | 12.08 | 1.42 | 0.00 |
| O20 | 1 | 0.404 0.111 0.063 | 6 | 7.234 | -1.234 | 12.65 | 1.45 | 0.00 |
| O21 | 1 | 0.600 0.373 0.949 | 6 | 7.218 | -1.218 | 11.97 | 1.42 | 0.00 |
| O22 | 1 | 0.415 0.590 0.826 | 6 | 7.179 | -1.179 | 13.00 | 1.46 | 0.00 |
| O23 | 1 | 0.929 0.363 0.051 | 6 | 7.218 | -1.218 | 11.96 | 1.42 | 0.00 |
| O24 | 1 | 0.116 0.557 0.175 | 6 | 7.178 | -1.178 | 13.08 | 1.46 | 0.00 |
| O25 | 1 | 0.624 0.865 0.938 | 6 | 7.234 | -1.234 | 12.63 | 1.44 | 0.00 |
| O26 | 1 | 0.545 0.064 0.829 | 6 | 7.292 | -1.292 | 12.02 | 1.42 | 0.00 |
| O27 | 1 | 0.905 0.853 0.062 | 6 | 7.235 | -1.235 | 12.68 | 1.45 | 0.00 |
| O28 | 1 | 0.985 0.032 0.171 | 6 | 7.294 | -1.294 | 12.03 | 1.42 | 0.00 |
| O29 | 1 | 0.429 0.603 0.051 | 6 | 7.218 | -1.218 | 11.96 | 1.42 | 0.00 |
| O30 | 1 | 0.615 0.384 0.175 | 6 | 7.176 | -1.176 | 13.13 | 1.46 | +0.01 |
| O31 | 1 | 0.100 0.613 0.949 | 6 | 7.217 | -1.217 | 11.94 | 1.42 | 0.00 |
| O32 | 1 | 0.915 0.417 0.825 | 6 | 7.179 | -1.179 | 12.97 | 1.46 | 0.00 |

For an error bar the charges were found again in r²SCAN+U with lighter settings: 500 eV, a 2×2×1 mesh, a grid of 64×72×240 points and no rVV10.

```
* Integrated atomic properties
# Integrable properties 1 to 4
# Id   cp   ncp   Name  Z   mult     Volume            Pop             Lap          electrons
  1    1    1      O    8   --   8.48817020E+01  9.25910706E+00  4.41699200E-01  7.29116059E+00
  2    2    2      O    8   --   8.84978472E+01  9.43478979E+00  1.32893291E-01  7.20380008E+00
  3    3    3      O    8   --   8.38332828E+01  9.29929554E+00 -3.94643467E-01  7.29159806E+00
  4    4    4      O    8   --   8.40346029E+01  9.26850620E+00  1.06953031E-01  7.29547450E+00
  5    5    5      O    8   --   8.42764879E+01  9.25595474E+00 -2.71388198E-01  7.29486665E+00
  6    6    6      O    8   --   8.41998006E+01  9.22724294E+00  3.51342970E-01  7.29287696E+00
  7    7    7      O    8   --   8.89406887E+01  9.25614696E+00 -7.34614354E-02  7.20859078E+00
  8    8    8      O    8   --   8.83272839E+01  9.16804279E+00  1.07843173E+00  7.20807563E+00
  9    9    9      O    8   --   8.80701991E+01  9.35363933E+00 -1.11372831E-01  7.20742809E+00
  10   10   10     O    8   --   8.48294638E+01  9.26949085E+00  1.59440129E-01  7.29253434E+00
  11   11   11     O    8   --   8.36850104E+01  9.29180045E+00  4.83736344E-01  7.29654242E+00
  12   12   12     O    8   --   8.38692525E+01  9.25102346E+00  1.68097466E+00  7.29189741E+00
  13   13   13     O    8   --   8.92219063E+01  9.27131002E+00 -1.11514032E-01  7.20625478E+00
  14   14   14     O    8   --   8.83593616E+01  9.12435900E+00 -7.65084869E-01  7.20718621E+00
  15   15   15     O    8   --   8.84585052E+01  9.34872992E+00  1.66216660E+00  7.20254594E+00
  16   16   16     O    8   --   8.80229610E+01  9.16911263E+00 -2.95706126E-01  7.20706044E+00
  17   17   17     O    8   --   8.10290320E+01  9.44077907E+00  1.20779712E+00  7.29208249E+00
  18   18   18     O    8   --   8.55119996E+01  9.60436919E+00 -2.92217564E-01  7.23505961E+00
  19   19   19     O    8   --   8.13822623E+01  9.32695845E+00  2.61926688E-01  7.29306877E+00
  20   20   20     O    8   --   8.53880893E+01  9.56842409E+00 -4.95401954E-01  7.23414854E+00
  21   21   21     O    8   --   8.06413874E+01  9.19822159E+00 -8.39936320E-01  7.21559393E+00
  22   22   22     O    8   --   8.77169583E+01  9.10827174E+00 -1.50478464E+00  7.17810652E+00
  23   23   23     O    8   --   8.06290031E+01  9.19267825E+00  4.47864061E-01  7.21571044E+00
  24   24   24     O    8   --   8.82867913E+01  9.19615897E+00 -1.69658950E+00  7.17691147E+00
  25   25   25     O    8   --   8.52939800E+01  9.35038841E+00 -2.18470802E+00  7.23464932E+00
  26   26   26     O    8   --   8.09896908E+01  9.34189013E+00  1.49117092E+00  7.29255134E+00
  27   27   27     O    8   --   8.56218742E+01  9.29828491E+00 -1.24500134E-01  7.23507366E+00
  28   28   28     O    8   --   8.10289745E+01  9.41103762E+00  3.02646882E-01  7.29476742E+00
  29   29   29     O    8   --   8.06047676E+01  9.14676517E+00  1.93187601E+00  7.21532763E+00
  30   30   30     O    8   --   8.85589855E+01  9.16222520E+00 -5.82591786E-01  7.17414691E+00
  31   31   31     O    8   --   8.05022000E+01  9.21129161E+00 -2.29444579E+00  7.21481648E+00
  32   32   32     O    8   --   8.74617090E+01  9.17867960E+00 -2.56920069E+00  7.17812416E+00
  33   33   33     Cr   24  --   5.10782672E+01  2.20181316E+01  7.88862794E-01  1.20361486E+01
  34   34   34     Cr   24  --   5.11082770E+01  2.42601785E+01  4.93099947E-01  1.20356880E+01
  35   35   35     Nb   41  --   6.45838594E+01  3.67710162E+01  1.05689838E-02  1.02136131E+01
  36   36   36     Nb   41  --   6.45566583E+01  3.69529346E+01  2.82709422E-01  1.02132210E+01
  37   37   37     Nb   41  --   6.54287934E+01  4.20891795E+01 -5.63963398E-02  1.02219499E+01
  38   38   38     Nb   41  --   6.54176457E+01  3.67091805E+01  4.75337658E-03  1.02214161E+01
  39   39   39     Nb   41  --   6.34775226E+01  5.67282584E+01  1.42898342E-01  1.01732170E+01
  40   40   40     Nb   41  --   6.35127948E+01  4.77447777E+01  2.05901768E-01  1.01738999E+01
  41   41   41     Nb   41  --   6.33704822E+01  3.70606330E+01 -1.49927767E-01  1.01724564E+01
  42   42   42     Nb   41  --   6.34339806E+01  3.76851818E+01 -4.20619010E-02  1.01720285E+01
  43   43   43     Eu   63  --   9.50099782E+01  6.25659248E+01 -3.54839397E-01  1.47833489E+01
  44   44   44     Eu   63  --   9.50381431E+01  6.17121579E+01  1.59272575E-01  1.47811409E+01
  45   45   45     Eu   63  --   9.50444392E+01  5.80117442E+01 -2.63582636E-02  1.47831648E+01
  46   46   46     Eu   63  --   9.49862875E+01  1.33501385E+02  1.47337652E+00  1.47812642E+01
  47   47   47     Eu   63  --   9.55613900E+01  6.15107778E+01  5.29566948E-02  1.47796676E+01
  48   48   48     Eu   63  --   9.55226921E+01  6.11805155E+01 -1.18189044E-01  1.47797406E+01
------------------------------------------------------------------------------------------------
  Sum                            3.90928727E+03  1.11348695E+03  6.50464405E-12  4.25999997E+02
```

critic2 took 3.6 s, reading the grids included, with 16 threads (AMD EPYC).

Then they were found with those settings in the hybrid HSE06, with no U.

```
       N       E                     dE             d eps       ncg     rms          rms(c)
DAV:   1    -0.629351275878E+03   -0.62935E+03   -0.12864E+01  6640   0.227E+01    0.590E+01
DAV:   2    -0.629695976234E+03   -0.34470E+00   -0.30574E+00  6480   0.105E+01    0.509E+01
DAV:   3    -0.629712108037E+03   -0.16132E-01   -0.51809E-01  7864   0.387E+00    0.402E+01
DAV:   4    -0.629720386104E+03   -0.82781E-02   -0.13898E-01  7144   0.174E+00    0.292E+01
DAV:   5    -0.629723052618E+03   -0.26665E-02   -0.40752E-02  6296   0.973E-01    0.215E+01
DAV:   6    -0.629724549136E+03   -0.14965E-02   -0.14603E-02  4096   0.598E-01    0.159E+01
DAV:   7    -0.629725494778E+03   -0.94564E-03   -0.89719E-03  3392   0.498E-01    0.118E+01
DAV:   8    -0.629726220188E+03   -0.72541E-03   -0.62054E-03  3056   0.477E-01    0.885E+00
DAV:   9    -0.629726793496E+03   -0.57331E-03   -0.50563E-03  2936   0.484E-01    0.663E+00
DAV:  10    -0.629727282440E+03   -0.48894E-03   -0.43378E-03  2808   0.493E-01    0.493E+00
DAV:  11    -0.629727735219E+03   -0.45278E-03   -0.39397E-03  2792   0.454E-01    0.366E+00
DAV:  12    -0.629728121666E+03   -0.38645E-03   -0.31864E-03  2744   0.450E-01    0.273E+00
DAV:  13    -0.629728415528E+03   -0.29386E-03   -0.23430E-03  2640   0.387E-01    0.205E+00
DAV:  14    -0.629728638176E+03   -0.22265E-03   -0.18452E-03  2568   0.393E-01
   1 F= -.62972864E+03 E0= -.62972864E+03  d E =-.493822E-16  mag=     6.0000
```

```
* Integrated atomic properties
# Integrable properties 1 to 4
# Id   cp   ncp   Name  Z   mult     Volume            Pop             Lap          electrons
  1    1    1      O    8   --   8.50749237E+01  9.27847954E+00  4.87272211E-01  7.31051943E+00
  2    2    2      O    8   --   8.87363684E+01  9.45398099E+00  9.79398380E-02  7.22309784E+00
  3    3    3      O    8   --   8.39990171E+01  9.31814083E+00 -6.76139990E-02  7.31050835E+00
  4    4    4      O    8   --   8.41992701E+01  9.28705714E+00  1.26402898E-01  7.31416275E+00
  5    5    5      O    8   --   8.44570450E+01  9.27473758E+00 -2.98021094E-01  7.31377677E+00
  6    6    6      O    8   --   8.43851831E+01  9.24634868E+00  3.10597727E-01  7.31195737E+00
  7    7    7      O    8   --   8.91809401E+01  9.27529118E+00 -1.35757880E-01  7.22778689E+00
  8    8    8      O    8   --   8.85680778E+01  9.18762789E+00  1.24292327E+00  7.22753296E+00
  9    9    9      O    8   --   8.83008649E+01  9.37279646E+00 -1.19804404E-01  7.22668817E+00
  10   10   10     O    8   --   8.50177746E+01  9.28852417E+00  1.69020831E-01  7.31169524E+00
  11   11   11     O    8   --   8.38463775E+01  9.31019528E+00  3.48642355E-01  7.31506025E+00
  12   12   12     O    8   --   8.40397196E+01  9.26989886E+00  1.79219546E+00  7.31083485E+00
  13   13   13     O    8   --   8.94670274E+01  9.29048868E+00 -1.55123581E-01  7.22551386E+00
  14   14   14     O    8   --   8.86082593E+01  9.14403464E+00 -8.49516093E-01  7.22669117E+00
  15   15   15     O    8   --   8.87006080E+01  9.36843063E+00  1.82700663E+00  7.22213281E+00
  16   16   16     O    8   --   8.82576563E+01  9.18881157E+00 -2.84378565E-01  7.22659391E+00
  17   17   17     O    8   --   8.11551923E+01  9.45924764E+00  1.74747636E+00  7.31032569E+00
  18   18   18     O    8   --   8.55916521E+01  9.61907742E+00 -3.86566614E-01  7.24946287E+00
  19   19   19     O    8   --   8.15055537E+01  9.34546549E+00  2.47597555E-01  7.31127974E+00
  20   20   20     O    8   --   8.54623877E+01  9.58314077E+00 -4.01913433E-01  7.24853654E+00
  21   21   21     O    8   --   8.06272227E+01  9.20749642E+00 -8.40248685E-01  7.22425270E+00
  22   22   22     O    8   --   8.79324082E+01  9.12660443E+00 -1.65544227E+00  7.19612042E+00
  23   23   23     O    8   --   8.06092541E+01  9.20175920E+00  4.71220459E-01  7.22417212E+00
  24   24   24     O    8   --   8.85077594E+01  9.21458252E+00 -1.67886924E+00  7.19503749E+00
  25   25   25     O    8   --   8.53698636E+01  9.36523574E+00 -2.71048825E+00  7.24906105E+00
  26   26   26     O    8   --   8.11149296E+01  9.36038804E+00  1.61443657E+00  7.31078663E+00
  27   27   27     O    8   --   8.56998475E+01  9.31312988E+00 -1.54421571E-02  7.24946859E+00
  28   28   28     O    8   --   8.11498957E+01  9.42930969E+00  3.06191555E-01  7.31279943E+00
  29   29   29     O    8   --   8.05892889E+01  9.15595600E+00  1.93158216E+00  7.22388343E+00
  30   30   30     O    8   --   8.87820625E+01  9.18062355E+00 -6.31579214E-01  7.19225345E+00
  31   31   31     O    8   --   8.04797569E+01  9.22033941E+00 -2.25032003E+00  7.22326251E+00
  32   32   32     O    8   --   8.76751200E+01  9.19699096E+00 -2.53039405E+00  7.19613300E+00
  33   33   33     Cr   24  --   5.15980441E+01  2.20409891E+01  4.45269385E-01  1.20586916E+01
  34   34   34     Cr   24  --   5.16278469E+01  2.42831242E+01  4.31193104E-01  1.20582416E+01
  35   35   35     Nb   41  --   6.39267228E+01  3.67066416E+01 -9.13600753E-03  1.01496349E+01
  36   36   36     Nb   41  --   6.38980099E+01  3.68885248E+01  2.48608033E-01  1.01491447E+01
  37   37   37     Nb   41  --   6.47394051E+01  4.20238199E+01 -9.72378960E-02  1.01569635E+01
  38   38   38     Nb   41  --   6.47286580E+01  3.66436499E+01  7.12632801E-03  1.01564741E+01
  39   39   39     Nb   41  --   6.28875854E+01  5.66632191E+01  1.07183402E-01  1.01087544E+01
  40   40   40     Nb   41  --   6.29242555E+01  4.76805012E+01  1.58946426E-01  1.01095633E+01
  41   41   41     Nb   41  --   6.27840599E+01  3.69965245E+01 -1.94982394E-01  1.01080219E+01
  42   42   42     Nb   41  --   6.28447364E+01  3.76210467E+01 -3.16907415E-02  1.01075249E+01
  43   43   43     Eu   63  --   9.48599631E+01  6.25532927E+01 -3.22474378E-01  1.47717234E+01
  44   44   44     Eu   63  --   9.48809093E+01  6.16990981E+01  1.70716003E-01  1.47687692E+01
  45   45   45     Eu   63  --   9.48967149E+01  5.79993253E+01 -2.64100244E-02  1.47715639E+01
  46   46   46     Eu   63  --   9.48289560E+01  1.33488139E+02  1.48288068E+00  1.47689024E+01
  47   47   47     Eu   63  --   9.54032110E+01  6.14976254E+01  1.85271553E-02  1.47672337E+01
  48   48   48     Eu   63  --   9.53668854E+01  6.11674209E+01 -9.75453915E-02  1.47674011E+01
------------------------------------------------------------------------------------------------
  Sum                            3.90928727E+03  1.11348713E+03 -2.75017370E-11  4.25999997E+02
```

The error bar is the root of the sum of the squares of the two changes in each element's mean. It covers the settings and the choice between these two functionals, and not the choice of how to divide space.

| Element | First run (e) | Lighter settings (e) | HSE06 (e) | ± |
| --- | --- | --- | --- | --- |
| Eu | +2.215 | +2.219 | +2.231 | 0.013 |
| Nb | +2.809 | +2.805 | +2.869 | 0.065 |
| Cr | +1.966 | +1.964 | +1.942 | 0.023 |
| O | -1.240 | -1.240 | -1.257 | 0.017 |

Hirshfeld's rule divides space otherwise. It shares the density at each point among the atoms in proportion to their free, neutral densities, and usually gives smaller charges. Here it was applied to the smooth valence density of the first run.

```
* Integrated atomic properties
# Integrable properties 1 to 4
# Id   cp   ncp   Name  Z   mult     Volume            Pop             Lap          electrons
  1    1    1      O    8   --   5.24756466E+01  8.37725206E+00 -2.54971128E+00  6.39754049E+00
  2    2    2      O    8   --   5.53299244E+01  8.40806255E+00 -2.39453146E+00  6.37688915E+00
  3    3    3      O    8   --   5.18786184E+01  8.36356296E+00 -2.56196213E+00  6.39460021E+00
  4    4    4      O    8   --   5.19294370E+01  8.37018728E+00 -2.56741038E+00  6.39642814E+00
  5    5    5      O    8   --   5.21536427E+01  8.44844917E+00 -2.56162973E+00  6.40035031E+00
  6    6    6      O    8   --   5.21736218E+01  8.39049829E+00 -2.54908327E+00  6.40053249E+00
  7    7    7      O    8   --   5.55434723E+01  8.36048330E+00 -2.38572725E+00  6.38073515E+00
  8    8    8      O    8   --   5.52654720E+01  8.35459113E+00 -2.38445395E+00  6.38061538E+00
  9    9    9      O    8   --   5.51623669E+01  8.45750054E+00 -2.40300628E+00  6.38029723E+00
  10   10   10     O    8   --   5.24117891E+01  8.45198830E+00 -2.56349651E+00  6.39757783E+00
  11   11   11     O    8   --   5.17048983E+01  8.33721706E+00 -2.56167871E+00  6.39751404E+00
  12   12   12     O    8   --   5.18986437E+01  8.42026425E+00 -2.56843804E+00  6.39526725E+00
  13   13   13     O    8   --   5.56836705E+01  8.34092016E+00 -2.38121408E+00  6.37847873E+00
  14   14   14     O    8   --   5.52706096E+01  8.37204309E+00 -2.38695748E+00  6.37963042E+00
  15   15   15     O    8   --   5.53262711E+01  8.50199643E+00 -2.40394830E+00  6.37635935E+00
  16   16   16     O    8   --   5.51442192E+01  8.38227718E+00 -2.39255251E+00  6.38041074E+00
  17   17   17     O    8   --   5.15043044E+01  8.36832195E+00 -2.56430823E+00  6.39782277E+00
  18   18   18     O    8   --   5.42146120E+01  8.55854568E+00 -2.38295687E+00  6.38380097E+00
  19   19   19     O    8   --   5.17115392E+01  8.44755476E+00 -2.57319548E+00  6.39861608E+00
  20   20   20     O    8   --   5.42303383E+01  8.42488148E+00 -2.36881450E+00  6.38408797E+00
  21   21   21     O    8   --   5.22712722E+01  8.38749986E+00 -2.31723655E+00  6.37145921E+00
  22   22   22     O    8   --   5.59029303E+01  8.40840787E+00 -2.34707373E+00  6.37013566E+00
  23   23   23     O    8   --   5.22952942E+01  8.35956818E+00 -2.31191807E+00  6.37232667E+00
  24   24   24     O    8   --   5.62368378E+01  8.32634055E+00 -2.33192672E+00  6.37051323E+00
  25   25   25     O    8   --   5.41750001E+01  8.46834614E+00 -2.37334344E+00  6.38442426E+00
  26   26   26     O    8   --   5.15053642E+01  8.40409210E+00 -2.57053676E+00  6.39817888E+00
  27   27   27     O    8   --   5.42848438E+01  8.39091508E+00 -2.36143880E+00  6.38457868E+00
  28   28   28     O    8   --   5.14940355E+01  8.39071977E+00 -2.56617017E+00  6.40037172E+00
  29   29   29     O    8   --   5.22372070E+01  8.33628975E+00 -2.30868769E+00  6.37137266E+00
  30   30   30     O    8   --   5.63731304E+01  8.35062270E+00 -2.33322387E+00  6.36803609E+00
  31   31   31     O    8   --   5.22462520E+01  8.38357677E+00 -2.31532338E+00  6.37165306E+00
  32   32   32     O    8   --   5.58375539E+01  8.34965458E+00 -2.33995069E+00  6.37111944E+00
  33   33   33     Cr   24  --   9.76715254E+01  2.33717632E+01  3.51357322E+00  1.33962214E+01
  34   34   34     Cr   24  --   9.77055616E+01  2.31000521E+01  3.52161037E+00  1.33953870E+01
  35   35   35     Nb   41  --   1.29008807E+02  3.84682908E+01  5.11090257E+00  1.21064285E+01
  36   36   36     Nb   41  --   1.28903872E+02  3.86421851E+01  5.12258740E+00  1.21062726E+01
  37   37   37     Nb   41  --   1.29808611E+02  4.45290781E+01  5.11690760E+00  1.21027108E+01
  38   38   38     Nb   41  --   1.29808946E+02  4.23419512E+01  5.10850219E+00  1.21025946E+01
  39   39   39     Nb   41  --   1.28611349E+02  3.85504795E+01  5.43311573E+00  1.21165954E+01
  40   40   40     Nb   41  --   1.28738521E+02  3.85796240E+01  5.43322812E+00  1.21169114E+01
  41   41   41     Nb   41  --   1.28299615E+02  4.03187543E+01  5.44750036E+00  1.21160487E+01
  42   42   42     Nb   41  --   1.28367297E+02  4.02884129E+01  5.44626959E+00  1.21151699E+01
  43   43   43     Eu   63  --   1.61145902E+02  5.84964403E+01  4.77581816E+00  1.63374145E+01
  44   44   44     Eu   63  --   1.60592508E+02  5.87016033E+01  4.80460288E+00  1.63357338E+01
  45   45   45     Eu   63  --   1.61226622E+02  6.17324453E+01  4.76191332E+00  1.63373807E+01
  46   46   46     Eu   63  --   1.60540058E+02  6.08902027E+01  4.79685685E+00  1.63362628E+01
  47   47   47     Eu   63  --   1.61500523E+02  6.08438182E+01  4.78962824E+00  1.63332317E+01
  48   48   48     Eu   63  --   1.61484735E+02  5.95951861E+01  4.79888971E+00  1.63339099E+01
------------------------------------------------------------------------------------------------
  Sum                            3.90928727E+03  9.97142918E+02  1.60389035E-10  4.25999998E+02
```

critic2 took 7.8 s, reading the grids included, with 16 threads (AMD EPYC).

| Element | Valence | Mean N | Hirshfeld charge (e) | Bader charge (e) |
| --- | --- | --- | --- | --- |
| Eu | 17 | 16.336 | +0.664 | +2.215 |
| Nb | 13 | 12.110 | +0.890 | +2.809 |
| Cr | 14 | 13.396 | +0.604 | +1.966 |
| O | 6 | 6.385 | -0.385 | -1.240 |

The nominal charges are oxidation states that were assumed with the composition, and not calculated, so they need not be this structure's. Against them the mean Bader charges are Eu +2.22 for +3 (74%), Nb +2.81 for +5 (56%), Cr +1.97 for +3 (66%) and O -1.24 for -2 (62%).

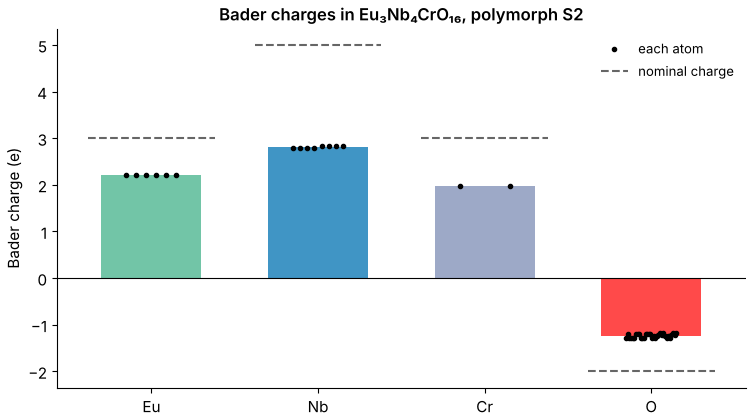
The Bader charge of each atom (dots) and each element's mean (bars), with the assumed nominal charges (dashed).

Neighbours are pairs with no third atom in the sphere that they span, and within 1.2 times either atom's nearest distance, with each distance scaled by the two covalent radii. A contact with under a fifth of the density of the densest one between the same elements is left out, as is one whose line dips twice. Along each pair's straight line the density of all electrons was interpolated, and its least value found. That lies close to the bond critical point of an unbent bond. It is low where closed shells touch, and higher where electrons are shared. Its place divides the distance into two radii.

| Pair | Distance (Å) | In the cell | Least density (e/Å³) | First radius (Å) | Second radius (Å) |
| --- | --- | --- | --- | --- | --- |
| Nb6–O30 | 1.829 | 1 | 1.285 | 0.97 | 0.86 |
| Nb7–O22 | 1.831 | 1 | 1.276 | 0.97 | 0.86 |
| Nb5–O24 | 1.832 | 1 | 1.272 | 0.97 | 0.86 |
| Nb8–O32 | 1.832 | 1 | 1.274 | 0.97 | 0.86 |
| Nb4–O2 | 1.847 | 1 | 1.236 | 0.98 | 0.87 |
| Nb3–O9 | 1.852 | 1 | 1.218 | 0.98 | 0.87 |
| Nb1–O13 | 1.853 | 1 | 1.214 | 0.98 | 0.87 |
| Nb3–O15 | 1.854 | 1 | 1.218 | 0.98 | 0.87 |
| Nb2–O7 | 1.856 | 1 | 1.202 | 0.98 | 0.87 |
| Nb4–O16 | 1.860 | 1 | 1.198 | 0.99 | 0.87 |
| Nb2–O14 | 1.861 | 1 | 1.192 | 0.99 | 0.87 |
| Nb1–O8 | 1.862 | 1 | 1.187 | 0.99 | 0.88 |
| Nb5–O29 | 1.930 | 1 | 0.993 | 1.00 | 0.93 |
| Nb8–O21 | 1.931 | 1 | 0.989 | 1.00 | 0.93 |
| Nb7–O31 | 1.932 | 1 | 0.987 | 1.00 | 0.93 |
| Nb6–O23 | 1.934 | 1 | 0.983 | 1.01 | 0.93 |
| Nb3–O10 | 1.966 | 1 | 0.933 | 1.02 | 0.94 |
| Nb1–O11 | 1.968 | 1 | 0.926 | 1.02 | 0.94 |
| Nb2–O4 | 1.968 | 1 | 0.928 | 1.02 | 0.94 |
| Nb1–O3 | 1.970 | 1 | 0.925 | 1.02 | 0.95 |
| Nb2–O12 | 1.971 | 1 | 0.924 | 1.02 | 0.95 |
| Nb4–O5 | 1.971 | 1 | 0.922 | 1.02 | 0.95 |
| Nb4–O1 | 1.972 | 1 | 0.922 | 1.03 | 0.95 |
| Nb3–O6 | 1.977 | 1 | 0.910 | 1.03 | 0.95 |
| Nb7–O17 | 1.994 | 1 | 0.866 | 1.04 | 0.96 |
| Nb8–O18 | 1.994 | 1 | 0.871 | 1.04 | 0.96 |
| Nb5–O27 | 1.995 | 1 | 0.867 | 1.04 | 0.96 |
| Nb6–O20 | 1.995 | 1 | 0.868 | 1.04 | 0.96 |
| Nb7–O25 | 1.997 | 1 | 0.862 | 1.04 | 0.96 |
| Nb8–O26 | 1.999 | 1 | 0.855 | 1.04 | 0.96 |
| Nb5–O19 | 2.001 | 1 | 0.850 | 1.04 | 0.96 |
| Nb6–O28 | 2.002 | 1 | 0.848 | 1.04 | 0.96 |
| Nb6–O19 | 2.140 | 1 | 0.603 | 1.11 | 1.03 |
| Nb7–O26 | 2.140 | 1 | 0.602 | 1.11 | 1.03 |
| Nb5–O28 | 2.144 | 1 | 0.596 | 1.11 | 1.03 |
| Nb8–O17 | 2.146 | 1 | 0.593 | 1.12 | 1.03 |
| Nb8–O25 | 2.203 | 1 | 0.515 | 1.15 | 1.06 |
| Nb5–O20 | 2.207 | 1 | 0.510 | 1.15 | 1.06 |
| Nb7–O18 | 2.210 | 1 | 0.506 | 1.15 | 1.06 |
| Nb6–O27 | 2.214 | 1 | 0.502 | 1.15 | 1.06 |
| Nb1–O4 | 2.250 | 1 | 0.459 | 1.15 | 1.10 |
| Nb2–O11 | 2.252 | 1 | 0.456 | 1.15 | 1.10 |
| Nb2–O3 | 2.258 | 1 | 0.451 | 1.15 | 1.11 |
| Nb1–O12 | 2.266 | 1 | 0.443 | 1.16 | 1.11 |
| Nb4–O10 | 2.296 | 1 | 0.409 | 1.17 | 1.13 |
| Nb3–O5 | 2.310 | 1 | 0.396 | 1.18 | 1.13 |
| Nb3–O1 | 2.311 | 1 | 0.397 | 1.18 | 1.13 |
| Nb4–O6 | 2.321 | 1 | 0.387 | 1.18 | 1.14 |
| Cr1–O27 | 1.935 | 1 | 0.649 | 0.95 | 0.99 |
| Cr1–O25 | 1.936 | 1 | 0.648 | 0.95 | 0.99 |
| Cr2–O20 | 1.937 | 1 | 0.646 | 0.95 | 0.99 |
| Cr2–O18 | 1.937 | 1 | 0.647 | 0.95 | 0.99 |
| Cr1–O23 | 1.996 | 1 | 0.555 | 0.96 | 1.04 |
| Cr1–O29 | 1.997 | 1 | 0.547 | 0.96 | 1.04 |
| Cr1–O31 | 1.997 | 1 | 0.546 | 0.96 | 1.04 |
| Cr2–O23 | 1.997 | 1 | 0.548 | 0.96 | 1.04 |
| Cr2–O31 | 1.997 | 1 | 0.554 | 0.96 | 1.04 |
| Cr2–O29 | 1.998 | 1 | 0.552 | 0.96 | 1.04 |
| Cr1–O21 | 2.000 | 1 | 0.550 | 0.96 | 1.04 |
| Cr2–O21 | 2.001 | 1 | 0.542 | 0.96 | 1.04 |
| Eu2–O14 | 2.325 | 1 | 0.422 | 1.23 | 1.09 |
| Eu4–O8 | 2.326 | 1 | 0.420 | 1.23 | 1.09 |
| Eu1–O11 | 2.332 | 1 | 0.413 | 1.24 | 1.10 |
| Eu3–O7 | 2.333 | 1 | 0.415 | 1.24 | 1.10 |
| Eu4–O3 | 2.338 | 1 | 0.405 | 1.24 | 1.10 |
| Eu2–O12 | 2.342 | 1 | 0.402 | 1.24 | 1.10 |
| Eu5–O16 | 2.347 | 1 | 0.393 | 1.24 | 1.10 |
| Eu1–O13 | 2.354 | 1 | 0.395 | 1.25 | 1.11 |
| Eu3–O4 | 2.354 | 1 | 0.392 | 1.25 | 1.11 |
| Eu5–O28 | 2.356 | 1 | 0.394 | 1.25 | 1.11 |
| Eu1–O9 | 2.358 | 1 | 0.385 | 1.25 | 1.11 |
| Eu6–O15 | 2.363 | 1 | 0.379 | 1.25 | 1.11 |
| Eu2–O26 | 2.366 | 1 | 0.384 | 1.25 | 1.11 |
| Eu3–O2 | 2.366 | 1 | 0.376 | 1.25 | 1.11 |
| Eu4–O17 | 2.366 | 1 | 0.384 | 1.25 | 1.11 |
| Eu6–O6 | 2.374 | 1 | 0.379 | 1.26 | 1.12 |
| Eu2–O32 | 2.375 | 1 | 0.377 | 1.26 | 1.12 |
| Eu6–O24 | 2.375 | 1 | 0.378 | 1.26 | 1.12 |
| Eu4–O22 | 2.378 | 1 | 0.374 | 1.26 | 1.12 |
| Eu6–O19 | 2.381 | 1 | 0.371 | 1.26 | 1.12 |
| Eu6–O16 | 2.383 | 1 | 0.366 | 1.26 | 1.12 |
| Eu3–O5 | 2.387 | 1 | 0.368 | 1.27 | 1.12 |
| Eu5–O6 | 2.387 | 1 | 0.362 | 1.27 | 1.12 |
| Eu2–O8 | 2.388 | 1 | 0.357 | 1.27 | 1.12 |
| Eu3–O9 | 2.390 | 1 | 0.361 | 1.27 | 1.12 |
| Eu4–O14 | 2.394 | 1 | 0.352 | 1.27 | 1.13 |
| Eu1–O5 | 2.395 | 1 | 0.356 | 1.27 | 1.13 |
| Eu4–O32 | 2.399 | 1 | 0.348 | 1.27 | 1.13 |
| Eu5–O30 | 2.400 | 1 | 0.355 | 1.27 | 1.13 |
| Eu5–O1 | 2.400 | 1 | 0.357 | 1.27 | 1.13 |
| Eu1–O10 | 2.405 | 1 | 0.354 | 1.27 | 1.13 |
| Eu2–O22 | 2.405 | 1 | 0.343 | 1.27 | 1.13 |
| Eu5–O15 | 2.408 | 1 | 0.344 | 1.28 | 1.13 |
| Eu1–O7 | 2.416 | 1 | 0.335 | 1.28 | 1.14 |
| Eu6–O1 | 2.417 | 1 | 0.337 | 1.28 | 1.14 |
| Eu1–O2 | 2.419 | 1 | 0.337 | 1.28 | 1.14 |
| Eu3–O13 | 2.426 | 1 | 0.327 | 1.29 | 1.14 |
| Eu5–O24 | 2.428 | 1 | 0.326 | 1.29 | 1.14 |
| Eu3–O10 | 2.431 | 1 | 0.327 | 1.29 | 1.14 |
| Eu6–O30 | 2.433 | 1 | 0.321 | 1.29 | 1.14 |
| Eu3–O11 | 2.467 | 1 | 0.304 | 1.31 | 1.16 |
| Eu4–O12 | 2.472 | 1 | 0.300 | 1.31 | 1.16 |
| Eu1–O4 | 2.478 | 1 | 0.297 | 1.31 | 1.16 |
| Eu2–O3 | 2.482 | 1 | 0.293 | 1.32 | 1.17 |
| Eu6–O28 | 2.493 | 1 | 0.291 | 1.32 | 1.17 |
| Eu5–O19 | 2.504 | 1 | 0.284 | 1.33 | 1.18 |
| Eu2–O17 | 2.509 | 1 | 0.281 | 1.33 | 1.18 |
| Eu4–O26 | 2.509 | 1 | 0.281 | 1.33 | 1.18 |

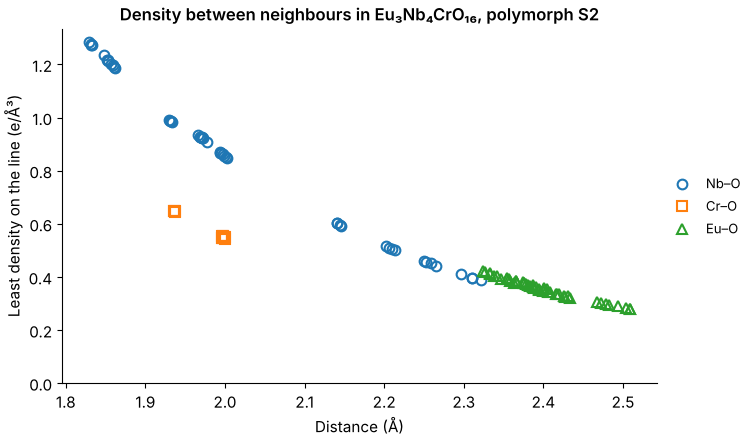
The least electron density on the straight line between each pair of neighbours, against their distance.

This is the density in e/Å³ along the densest contact of each pair of elements, against the share of the way from the first atom to the second.

| Share | Nb–O, 1.83 Å | Cr–O, 1.94 Å | Eu–O, 2.32 Å |
| --- | --- | --- | --- |
| 0.15 | 61 | 16.4 | 46.4 |
| 0.20 | 15.7 | 11.4 | 13.2 |
| 0.25 | 7.39 | 6.71 | 5.44 |
| 0.30 | 5.03 | 3.48 | 3.08 |
| 0.35 | 3.44 | 1.78 | 1.81 |
| 0.40 | 2.31 | 0.998 | 1.05 |
| 0.45 | 1.63 | 0.698 | 0.633 |
| 0.50 | 1.33 | 0.655 | 0.452 |
| 0.55 | 1.31 | 0.774 | 0.428 |
| 0.60 | 1.54 | 1.05 | 0.533 |
| 0.65 | 2.02 | 1.51 | 0.789 |
| 0.70 | 2.8 | 2.24 | 1.28 |
| 0.75 | 3.93 | 3.32 | 2.13 |
| 0.80 | 5.41 | 4.83 | 3.54 |
| 0.85 | 7.32 | 6.71 | 5.55 |

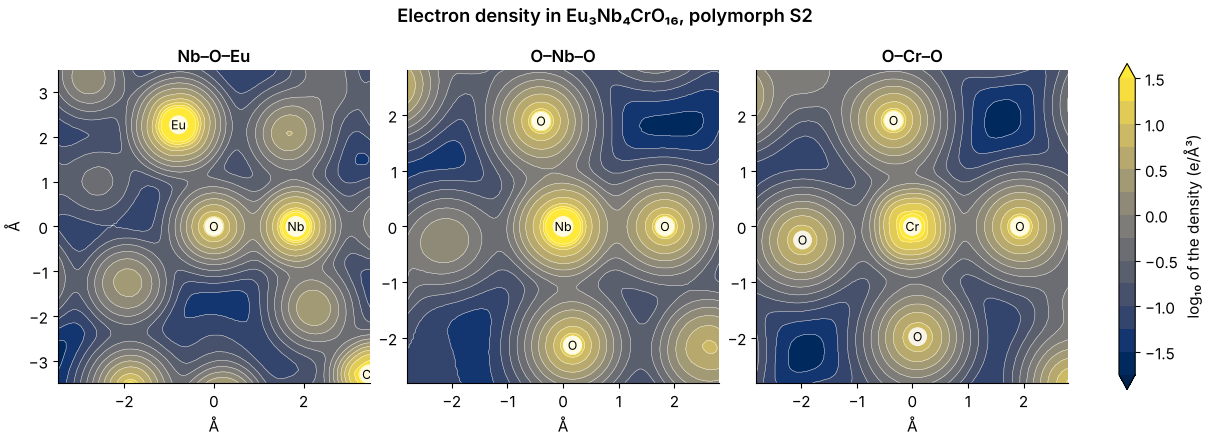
The density of all electrons in planes through Nb–O–Eu, O–Nb–O and O–Cr–O, with contours a quarter of a decade apart. Atoms within 0.35 Å of a plane are labelled.

The electron localisation function, ELF, is near 1 where electrons pair, 0.5 in a uniform gas, and near 0 between closed shells. It was found from the smooth valence orbitals, as the mean of the two spins', on a grid of 32×36×120 points, so it is only qualitative near a nucleus, and means nothing inside the cores. These are its values along the same lines.

| Share | Nb–O | Cr–O | Eu–O |
| --- | --- | --- | --- |
| 0.25 | 0.81 | 0.66 | 0.79 |
| 0.30 | 0.81 | 0.56 | 0.79 |
| 0.35 | 0.74 | 0.36 | 0.72 |
| 0.40 | 0.58 | 0.17 | 0.57 |
| 0.45 | 0.40 | 0.10 | 0.31 |
| 0.50 | 0.31 | 0.19 | 0.15 |
| 0.55 | 0.39 | 0.45 | 0.17 |
| 0.60 | 0.58 | 0.72 | 0.39 |
| 0.65 | 0.75 | 0.83 | 0.67 |
| 0.70 | 0.81 | 0.85 | 0.81 |
| 0.75 | 0.79 | 0.83 | 0.84 |

| Pair | Mean ELF where the density is least |
| --- | --- |
| Nb–O | 0.27 |
| Cr–O | 0.13 |
| Eu–O | 0.12 |

Its maxima above 0.6 that lie over 0.45 Å from every nucleus mark bonding pairs, lone pairs, or the closed outer shell of an anion or a cation. One this close to a heavy atom can lie inside its core. In a void with almost no density the function is unreliable. Those over 0.5 Å beyond the nearest atom's covalent radius aren't listed. This is the highest beside each site.

| Nearest site | ELF | Fractional position | Distance (Å) | Next nearest | Its distance (Å) |
| --- | --- | --- | --- | --- | --- |
| Nb2 | 0.89 | 0.812 0.278 0.642 | 0.55 | O14 | 1.73 |
| Nb4 | 0.89 | 0.750 0.167 0.358 | 0.59 | O1 | 1.67 |
| Nb1 | 0.89 | 0.156 0.778 0.617 | 0.58 | O11 | 1.65 |
| Nb3 | 0.89 | 0.344 0.694 0.392 | 0.60 | O5 | 1.72 |
| Nb5 | 0.88 | 0.250 0.861 0.092 | 0.58 | O20 | 1.67 |
| Nb8 | 0.88 | 0.781 0.111 0.908 | 0.58 | O25 | 1.66 |
| Nb6 | 0.88 | 0.656 0.111 0.133 | 0.59 | O19 | 1.57 |
| Nb7 | 0.88 | 0.375 0.750 0.900 | 0.54 | O25 | 1.68 |
| O30 | 0.86 | 0.625 0.472 0.192 | 0.60 | Eu6 | 1.86 |
| O17 | 0.86 | 0.000 0.889 0.808 | 0.58 | Eu4 | 1.81 |
| O19 | 0.86 | 0.500 0.833 0.192 | 0.59 | Eu6 | 1.91 |
| O26 | 0.86 | 0.531 0.139 0.808 | 0.59 | Eu2 | 1.90 |
| O24 | 0.86 | 0.125 0.472 0.192 | 0.57 | Eu5 | 1.88 |
| O22 | 0.86 | 0.406 0.500 0.808 | 0.61 | Eu2 | 1.82 |
| O27 | 0.86 | 0.844 0.944 0.067 | 0.60 | Nb6 | 1.65 |
| O28 | 0.86 | 0.031 0.083 0.192 | 0.58 | Eu5 | 1.80 |
| O32 | 0.86 | 0.906 0.500 0.808 | 0.57 | Eu4 | 1.86 |
| O3 | 0.86 | 0.500 0.917 0.717 | 0.58 | Eu4 | 1.89 |
| O13 | 0.86 | 0.375 0.528 0.550 | 0.58 | Eu3 | 1.89 |
| O12 | 0.86 | 0.000 0.111 0.717 | 0.59 | Eu2 | 1.88 |
| O2 | 0.86 | 0.000 0.111 0.450 | 0.60 | Eu3 | 1.85 |
| O7 | 0.86 | 0.875 0.556 0.558 | 0.62 | Eu1 | 1.89 |
| O18 | 0.86 | 0.188 0.028 0.933 | 0.63 | Nb7 | 1.63 |
| O21 | 0.86 | 0.500 0.361 0.967 | 0.62 | Cr2 | 1.38 |
| O14 | 0.86 | 0.594 0.528 0.708 | 0.60 | Eu4 | 1.87 |
| O31 | 0.86 | 0.000 0.639 0.967 | 0.63 | Cr1 | 1.38 |
| O8 | 0.86 | 0.094 0.500 0.708 | 0.61 | Eu2 | 1.86 |
| O10 | 0.86 | 0.375 0.000 0.458 | 0.59 | Eu3 | 2.01 |
| O15 | 0.86 | 0.969 0.889 0.300 | 0.60 | Eu6 | 1.90 |
| O6 | 0.86 | 0.406 0.500 0.283 | 0.61 | Eu5 | 1.94 |
| O9 | 0.86 | 0.938 0.611 0.442 | 0.60 | Eu1 | 1.88 |
| O29 | 0.86 | 0.531 0.611 0.033 | 0.63 | Cr1 | 1.37 |
| O20 | 0.86 | 0.344 0.028 0.067 | 0.56 | Nb5 | 1.69 |
| O11 | 0.86 | 0.000 0.944 0.542 | 0.60 | Eu1 | 1.96 |
| O25 | 0.86 | 0.656 0.972 0.942 | 0.62 | Nb8 | 1.74 |
| O1 | 0.86 | 0.625 0.000 0.283 | 0.64 | Eu6 | 1.96 |
| O4 | 0.86 | 0.500 0.111 0.542 | 0.59 | Eu3 | 2.01 |
| O23 | 0.86 | 0.031 0.361 0.033 | 0.63 | Cr2 | 1.37 |
| O5 | 0.85 | 0.562 0.500 0.458 | 0.57 | Eu1 | 1.98 |
| O16 | 0.85 | 0.031 0.389 0.292 | 0.61 | Eu5 | 1.81 |
| Eu4 | 0.84 | 0.750 0.833 0.783 | 0.68 | O26 | 1.90 |
| Eu5 | 0.84 | 0.344 0.222 0.267 | 0.66 | O1 | 1.87 |
| Eu1 | 0.84 | 0.625 0.694 0.500 | 0.68 | O13 | 1.88 |
| Eu2 | 0.84 | 0.344 0.278 0.783 | 0.67 | O26 | 1.84 |
| Eu3 | 0.83 | 0.125 0.194 0.500 | 0.70 | O2 | 1.86 |
| Eu6 | 0.83 | 0.688 0.611 0.242 | 0.69 | O6 | 1.90 |
| Cr2 | 0.79 | 0.312 0.278 0.992 | 0.47 | O18 | 1.74 |
| Cr1 | 0.79 | 0.781 0.639 0.975 | 0.51 | O25 | 1.67 |

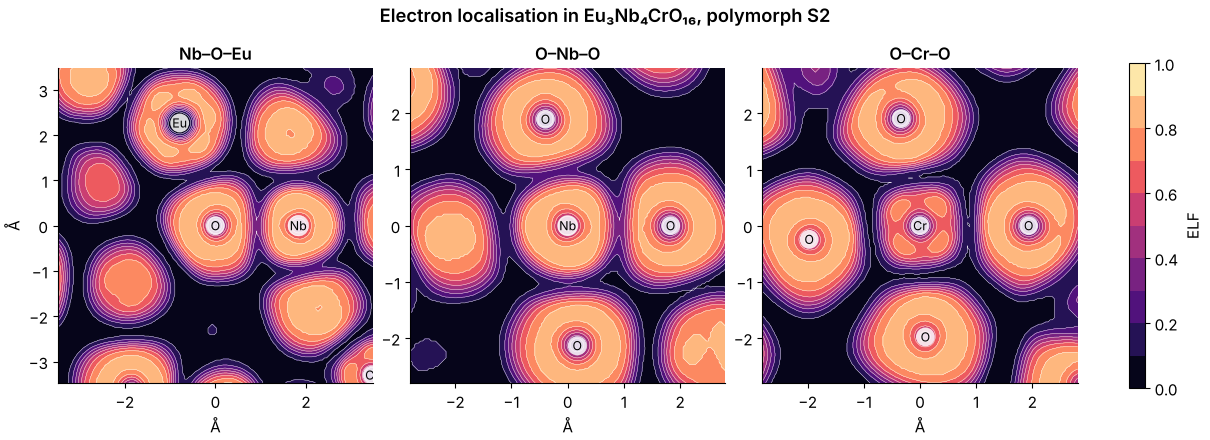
The electron localisation function of the valence electrons in planes through Nb–O–Eu, O–Nb–O and O–Cr–O. Atoms within 0.35 Å of a plane are labelled, and values inside their cores mean nothing. Any specks or ragged edges where the density is low are numerical noise.

VASP averages an electron's electrostatic energy in the smooth density over a small sphere round each nucleus. Between atoms of one element, a lower energy tends to bind the core electrons more tightly. It isn't a core level, which also feels exchange and correlation, and the true shape of the atom's own shells inside its sphere. So calculated core levels can split by more or less. These are VASP's values in eV, with the atoms in order of atomic number.

```
 average (electrostatic) potential at core
       1-117.1239       2-117.1853       3-117.2021       4-117.2775       5-117.2244
       6-117.1389       7-117.1422       8-117.0748       9-117.1848      10-117.2140
      11-117.3094      12-117.1867      13-117.1296      14-117.0848      15-117.1091
      16-117.1068      17-116.8698      18-116.5591      19-116.8558      20-116.5617
      21-116.8497      22-116.8434      23-116.8450      24-116.8272      25-116.5538
      26-116.8653      27-116.5401      28-116.8779      29-116.8642      30-116.8174
      31-116.8493      32-116.8379      33 -96.3859      34 -96.3976      35-109.4236
      36-109.4302      37-109.4575      38-109.4590      39-109.1539      40-109.1473
      41-109.1545      42-109.1575      43 -93.2993      44 -93.1018      45 -93.2974
      46 -93.0918      47 -93.1546      48 -93.1435
```

| Site | Energy at the core (eV) | Below the element's mean (eV) | Madelung potential of the Bader charges (V) | Of the nominal charges (V) |
| --- | --- | --- | --- | --- |
| Eu1 | -93.299 | +0.12 | -21.61 | -31.97 |
| Eu2 | -93.102 | -0.08 | -22.04 | -32.62 |
| Eu3 | -93.297 | +0.12 | -21.62 | -31.98 |
| Eu4 | -93.092 | -0.09 | -22.06 | -32.64 |
| Eu5 | -93.155 | -0.03 | -21.95 | -32.48 |
| Eu6 | -93.144 | -0.04 | -21.97 | -32.52 |
| Nb1 | -109.424 | +0.13 | -29.40 | -51.08 |
| Nb2 | -109.430 | +0.13 | -29.41 | -51.09 |
| Nb3 | -109.457 | +0.16 | -29.30 | -51.06 |
| Nb4 | -109.459 | +0.16 | -29.31 | -51.07 |
| Nb5 | -109.154 | -0.14 | -30.59 | -51.10 |
| Nb6 | -109.147 | -0.15 | -30.57 | -51.07 |
| Nb7 | -109.154 | -0.14 | -30.61 | -51.11 |
| Nb8 | -109.157 | -0.14 | -30.62 | -51.11 |
| Cr1 | -96.386 | -0.01 | -25.01 | -37.06 |
| Cr2 | -96.398 | +0.01 | -25.00 | -37.04 |
| O1 | -117.124 | +0.15 | +15.92 | +24.95 |
| O2 | -117.185 | +0.21 | +14.59 | +23.35 |
| O3 | -117.202 | +0.23 | +16.14 | +25.42 |
| O4 | -117.278 | +0.31 | +16.36 | +25.75 |
| O5 | -117.224 | +0.25 | +16.14 | +25.11 |
| O6 | -117.139 | +0.17 | +15.93 | +24.69 |
| O7 | -117.142 | +0.17 | +14.54 | +22.91 |
| O8 | -117.075 | +0.10 | +14.37 | +22.56 |
| O9 | -117.185 | +0.21 | +14.63 | +23.17 |
| O10 | -117.214 | +0.24 | +16.12 | +25.34 |
| O11 | -117.309 | +0.34 | +16.41 | +25.66 |
| O12 | -117.187 | +0.21 | +16.11 | +25.35 |
| O13 | -117.130 | +0.16 | +14.52 | +23.05 |
| O14 | -117.085 | +0.11 | +14.37 | +22.57 |
| O15 | -117.109 | +0.14 | +14.42 | +23.02 |
| O16 | -117.107 | +0.13 | +14.45 | +22.78 |
| O17 | -116.870 | -0.10 | +15.58 | +25.09 |
| O18 | -116.559 | -0.41 | +14.14 | +25.91 |
| O19 | -116.856 | -0.12 | +15.58 | +25.05 |
| O20 | -116.562 | -0.41 | +14.15 | +25.96 |
| O21 | -116.850 | -0.12 | +14.09 | +25.20 |
| O22 | -116.843 | -0.13 | +13.51 | +22.11 |
| O23 | -116.845 | -0.13 | +14.12 | +25.25 |
| O24 | -116.827 | -0.15 | +13.49 | +22.08 |
| O25 | -116.554 | -0.42 | +14.14 | +25.93 |
| O26 | -116.865 | -0.11 | +15.59 | +25.09 |
| O27 | -116.540 | -0.43 | +14.12 | +25.88 |
| O28 | -116.878 | -0.09 | +15.63 | +24.95 |
| O29 | -116.864 | -0.11 | +14.14 | +25.29 |
| O30 | -116.817 | -0.15 | +13.45 | +22.20 |
| O31 | -116.849 | -0.12 | +14.10 | +25.22 |
| O32 | -116.838 | -0.13 | +13.52 | +22.11 |

The Madelung potentials are Ewald sums over point charges at the other nuclei. A higher one binds electrons more tightly, but it leaves out the atom's own charge and the shapes of its neighbours, so it need not follow small shifts. Their energy, E = ½ Σ qV, is -17.21 eV per atom with the Bader charges and -45.90 with the nominal ones.

## Thermal expansion and heat capacity of polymorph S2

The phonons here are calculated in the learned interatomic potential that was used for the structure search.

A harmonic crystal doesn't expand. A real one does because its frequencies change with strain, so that straining it can lower the phonons' free energy at the cost of some elastic energy. Two routes are taken. The first expands to first order about the static structure, which gives every direction. The second finds the least of the free energy over several volumes, which also gives the bulk modulus against temperature, but it keeps the static shape of the cell at each volume. Neither includes the change of frequency that the phonons' own amplitudes bring.

### Polymorph S2

The structure (P1, 48 atoms) was taken from DFT and relaxed again in the learned potential, since phonons need a structure at rest in the forces that are used. Its volume went from 12.069 to 11.992 Å³ per atom, a change of −0.6%, and the furthest that an atom moved within the cell was 0.059 Å. The conventional cell is then a = 5.266, b = 5.494 and c = 19.938 Å, with α = 88.2°, β = 86.8° and γ = 90.0°.

The force constants come from moving each of the 48 atoms of the primitive cell by ±0.02 Å along three axes, in a supercell of 576 atoms whose shortest repeat is 19.6 Å. On a mesh of 12×10×2 wave vectors, which avoids Γ, the frequencies reach 25.91 THz and average 11.20 THz. The lowest is 0.42 THz, so none is imaginary.

The mesh's modes are spread as follows, per atom of the crystal. Each mode is divided among the elements by their shares of its kinetic energy.

| Frequency (THz) | All | O | Cr | Nb | Eu |
| --- | --- | --- | --- | --- | --- |
| 0.00 to 0.86 | 0.0019 | 0.0004 | 0.0001 | 0.0006 | 0.0008 |
| 0.86 to 1.73 | 0.0130 | 0.0026 | 0.0004 | 0.0041 | 0.0059 |
| 1.73 to 2.59 | 0.0497 | 0.0079 | 0.0010 | 0.0145 | 0.0263 |
| 2.59 to 3.45 | 0.1495 | 0.0156 | 0.0028 | 0.0370 | 0.0941 |
| 3.45 to 4.32 | 0.1899 | 0.0199 | 0.0046 | 0.0543 | 0.1111 |
| 4.32 to 5.18 | 0.1568 | 0.0314 | 0.0051 | 0.0665 | 0.0537 |
| 5.18 to 6.05 | 0.1602 | 0.0591 | 0.0107 | 0.0567 | 0.0338 |
| 6.05 to 6.91 | 0.1661 | 0.0810 | 0.0095 | 0.0516 | 0.0242 |
| 6.91 to 7.77 | 0.1420 | 0.0897 | 0.0101 | 0.0364 | 0.0058 |
| 7.77 to 8.64 | 0.1917 | 0.1308 | 0.0114 | 0.0430 | 0.0065 |
| 8.64 to 9.50 | 0.1854 | 0.1402 | 0.0109 | 0.0300 | 0.0044 |
| 9.50 to 10.36 | 0.1465 | 0.1187 | 0.0120 | 0.0138 | 0.0020 |
| 10.36 to 11.23 | 0.1396 | 0.1152 | 0.0123 | 0.0103 | 0.0017 |
| 11.23 to 12.09 | 0.1205 | 0.1048 | 0.0079 | 0.0066 | 0.0012 |
| 12.09 to 12.95 | 0.1184 | 0.0986 | 0.0127 | 0.0062 | 0.0008 |
| 12.95 to 13.82 | 0.1212 | 0.1098 | 0.0056 | 0.0052 | 0.0006 |
| 13.82 to 14.68 | 0.1278 | 0.1213 | 0.0018 | 0.0043 | 0.0004 |
| 14.68 to 15.55 | 0.1375 | 0.1292 | 0.0023 | 0.0057 | 0.0003 |
| 15.55 to 16.41 | 0.0415 | 0.0381 | 0.0009 | 0.0024 | 0.0001 |
| 16.41 to 17.27 | 0.0556 | 0.0501 | 0.0005 | 0.0048 | 0.0001 |
| 17.27 to 18.14 | 0.0698 | 0.0640 | 0.0002 | 0.0055 | 0.0001 |
| 18.14 to 19.00 | 0.0955 | 0.0876 | 0.0003 | 0.0074 | 0.0002 |
| 19.00 to 19.86 | 0.0872 | 0.0790 | 0.0003 | 0.0077 | 0.0002 |
| 19.86 to 20.73 | 0.0573 | 0.0512 | 0.0002 | 0.0057 | 0.0002 |
| 20.73 to 21.59 | 0.0431 | 0.0385 | 0.0003 | 0.0041 | 0.0002 |
| 21.59 to 22.46 | 0.0295 | 0.0263 | 0.0003 | 0.0028 | 0.0001 |
| 22.46 to 23.32 | 0.0198 | 0.0178 | 0.0002 | 0.0018 | 0.0000 |
| 23.32 to 24.18 | 0.0849 | 0.0805 | 0.0002 | 0.0041 | 0.0001 |
| 24.18 to 25.05 | 0.0899 | 0.0833 | 0.0004 | 0.0060 | 0.0002 |
| 25.05 to 25.91 | 0.0083 | 0.0072 | 0.0001 | 0.0011 | 0.0000 |

#### Heat capacity and entropy

With x = hν/kT, a mode adds k·x²eˣ/(eˣ − 1)² to the heat capacity, k[x/(eˣ − 1) − ln(1 − e⁻ˣ)] to the entropy, and hν/2 + kT ln(1 − e⁻ˣ) to the free energy. These are averaged over the mesh, and given per atom. The mean square frequency is 163.13 THz², which corresponds to a Debye temperature of (h/k)·√(5⟨ν²⟩/3) = 791 K.

| T (K) | Free energy (meV) | Energy (meV) | Entropy (k) | Cv (k) | Cv (J/(g K)) |
| --- | --- | --- | --- | --- | --- |
| 0 | 69.49 | 69.49 | 0.0000 | 0.0000 | 0.0000 |
| 30 | 69.48 | 69.54 | 0.0247 | 0.0795 | 0.0140 |
| 40 | 69.44 | 69.64 | 0.0592 | 0.1688 | 0.0297 |
| 50 | 69.37 | 69.83 | 0.1081 | 0.2755 | 0.0484 |
| 75 | 68.97 | 70.74 | 0.2749 | 0.5701 | 0.1002 |
| 100 | 68.16 | 72.29 | 0.4795 | 0.8639 | 0.1518 |
| 125 | 66.89 | 74.45 | 0.7019 | 1.1349 | 0.1994 |
| 150 | 65.13 | 77.16 | 0.9306 | 1.3757 | 0.2418 |
| 200 | 60.14 | 83.97 | 1.3826 | 1.7659 | 0.3103 |
| 250 | 53.25 | 92.23 | 1.8091 | 2.0519 | 0.3606 |
| 300 | 44.60 | 101.54 | 2.2025 | 2.2595 | 0.3971 |
| 350 | 34.32 | 111.62 | 2.5628 | 2.4112 | 0.4237 |
| 400 | 22.56 | 122.26 | 2.8925 | 2.5236 | 0.4435 |
| 450 | 9.43 | 133.32 | 3.1948 | 2.6082 | 0.4584 |
| 500 | −4.94 | 144.71 | 3.4731 | 2.6731 | 0.4698 |
| 600 | −37.06 | 168.16 | 3.9691 | 2.7636 | 0.4857 |
| 700 | −73.16 | 192.25 | 4.3998 | 2.8219 | 0.4959 |
| 800 | −112.74 | 216.74 | 4.7794 | 2.8613 | 0.5028 |
| 900 | −155.41 | 241.53 | 5.1181 | 2.8892 | 0.5077 |
| 1000 | −200.86 | 266.52 | 5.4236 | 2.9095 | 0.5113 |

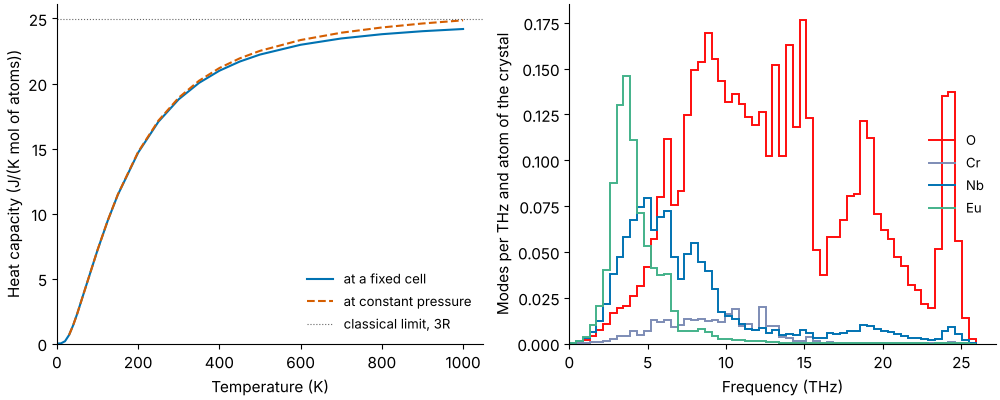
The lattice's heat capacity in S2 (left), and the density of the phonons from which it comes, divided among the elements by their shares of each mode's kinetic energy (right).

#### Stiffness

The cell was strained by ±0.6% in each of the six Voigt directions, with shears as engineering strains, and its atoms were relaxed each time. x, y and z are the Cartesian axes in which the conventional cell's unit vectors are a = (1.000, 0.000, 0.000), b = (0.000, 1.000, 0.000), c = (0.057, 0.031, 0.998). Stresses are in GPa, and positive in tension.

| Strain | xx | yy | zz | yz | xz | xy | Energy (meV/atom) | Largest shift (Å) |
| --- | --- | --- | --- | --- | --- | --- | --- | --- |
| +xx | 1.832 | 0.639 | 0.830 | 0.004 | −0.092 | 0.002 | 0.417 | 0.011 |
| −xx | −1.883 | −0.663 | −0.865 | −0.005 | 0.098 | −0.002 | 0.425 | 0.011 |
| +yy | 0.641 | 1.490 | 0.726 | −0.007 | 0.026 | 0.005 | 0.340 | 0.013 |
| −yy | −0.661 | −1.552 | −0.760 | 0.012 | −0.024 | −0.004 | 0.350 | 0.013 |
| +zz | 0.831 | 0.726 | 1.831 | −0.033 | −0.052 | −0.002 | 0.416 | 0.008 |
| −zz | −0.864 | −0.760 | −1.859 | 0.033 | 0.055 | 0.002 | 0.420 | 0.008 |
| +yz | 0.004 | −0.019 | −0.040 | 0.414 | 0.007 | 0.026 | 0.096 | 0.014 |
| −yz | −0.005 | 0.000 | 0.026 | −0.408 | −0.006 | −0.026 | 0.096 | 0.014 |
| +xz | −0.100 | 0.024 | −0.059 | 0.008 | 0.516 | 0.012 | 0.119 | 0.010 |
| −xz | 0.090 | −0.025 | 0.048 | −0.005 | −0.511 | −0.012 | 0.119 | 0.010 |
| +xy | −0.001 | 0.002 | −0.004 | 0.027 | 0.013 | 0.482 | 0.112 | 0.004 |
| −xy | −0.005 | −0.006 | 0.000 | −0.026 | −0.011 | −0.481 | 0.112 | 0.004 |

Each column of the stiffness is the difference between two such stresses over 0.012. So C₁₁ = (1.832 − (−1.883))/0.012 = 309.6 GPa. Making the matrix symmetric and giving it the relaxed structure's symmetry changes no entry by more than 0.1 GPa.

| C (GPa) | xx | yy | zz | yz | xz | xy |
| --- | --- | --- | --- | --- | --- | --- |
| xx | 309.6 | 108.5 | 141.3 | 0.8 | −15.9 | 0.3 |
| yy | 108.5 | 253.5 | 123.9 | −1.6 | 4.1 | 0.7 |
| zz | 141.3 | 123.9 | 307.5 | −5.5 | −8.9 | −0.3 |
| yz | 0.8 | −1.6 | −5.5 | 68.5 | 1.1 | 4.3 |
| xz | −15.9 | 4.1 | −8.9 | 1.1 | 85.5 | 2.0 |
| xy | 0.3 | 0.7 | −0.3 | 4.3 | 2.0 | 80.2 |

Its least eigenvalue is 66.9 GPa, so it resists every strain. Its inverse is the compliance S, and one over the sum of S's upper left nine entries is the static bulk modulus under even pressure, 176.4 GPa.

#### Grüneisen parameters

The force constants were calculated again in each of the twelve strained cells. A mode with eigenvector e and angular frequency ω then has γᵢ = −⟨e|∂D/∂εᵢ|e⟩/(2ω²) = −∂ln ω/∂εᵢ, where D is the dynamical matrix, and its volume parameter is the mean of γ along x, y and z. The optical modes at Γ are these. Modes within 0.005 THz share their mean. No separate long-range electric term is added to the phonons, so the splitting of longitudinal from transverse optical modes is missing at Γ and rough near it.

| Mode | THz | Mostly | γ xx | γ yy | γ zz | γ volume |
| --- | --- | --- | --- | --- | --- | --- |
| 4 | 1.47 | Eu 50% | −0.92 | 4.31 | 2.30 | 1.90 |
| 5 | 1.68 | Eu 51% | 0.39 | 1.85 | 2.31 | 1.52 |
| 6 | 1.71 | Eu 43% | 2.03 | −0.72 | 1.37 | 0.89 |
| 7 | 1.75 | Eu 52% | 0.99 | 0.71 | 1.72 | 1.14 |
| 8 | 2.83 | Eu 41% | 0.53 | 2.76 | 2.75 | 2.01 |
| 9 | 2.96 | Eu 43% | 1.53 | 0.16 | 1.46 | 1.05 |
| 10 | 3.20 | Eu 52% | 1.02 | 1.13 | 1.15 | 1.10 |
| 11 | 3.46 | Nb 34% | 1.06 | 1.47 | 1.22 | 1.25 |
| 12 | 3.61 | Eu 52% | 1.00 | 2.55 | 2.00 | 1.85 |
| 13 | 3.70 | Eu 78% | 1.50 | 2.19 | 1.99 | 1.89 |
| 14 | 3.73 | Eu 82% | 1.35 | 2.11 | 2.00 | 1.82 |
| 15 | 3.85 | Nb 55% | 1.40 | 2.09 | 2.06 | 1.85 |
| 16 | 3.94 | Eu 59% | 1.64 | 2.01 | 2.39 | 2.01 |
| 17 | 3.97 | Eu 53% | 1.54 | 3.78 | 1.40 | 2.24 |
| 18 | 4.16 | Eu 72% | 1.98 | 1.86 | 0.99 | 1.61 |
| 19 | 4.24 | Eu 57% | 1.69 | 2.24 | 1.33 | 1.75 |
| 20 | 4.33 | Eu 47% | 1.83 | 1.92 | 1.91 | 1.89 |
| 21 | 4.47 | Eu 42% | 1.22 | 2.22 | 2.08 | 1.84 |
| 22 | 4.57 | Eu 64% | 1.43 | 1.71 | 1.28 | 1.47 |
| 23 | 4.65 | Eu 42% | 1.24 | 2.00 | 1.90 | 1.71 |
| 24 | 4.69 | Eu 45% | 1.42 | 0.87 | 1.33 | 1.21 |
| 25 | 4.78 | Eu 65% | 2.09 | 1.00 | 1.39 | 1.49 |
| 26 | 4.94 | Nb 56% | 1.67 | 1.74 | 1.97 | 1.79 |
| 27 | 5.07 | Eu 49% | 1.21 | 0.84 | 1.45 | 1.16 |
| 28 | 5.10 | Nb 50% | 1.70 | 3.13 | 1.96 | 2.26 |
| 29 | 5.14 | Nb 51% | 1.53 | 0.92 | 1.26 | 1.24 |
| 30 | 5.38 | Nb 66% | 2.44 | 1.71 | 2.17 | 2.11 |
| 31 | 5.43 | O 37% | 1.16 | 1.89 | 1.66 | 1.57 |
| 32 | 5.59 | O 44% | 1.01 | 2.40 | 1.66 | 1.69 |
| 33 | 5.78 | O 45% | 0.46 | 0.12 | 1.09 | 0.56 |
| 34 | 5.85 | O 51% | 1.33 | 0.85 | 1.41 | 1.20 |
| 35 | 5.98 | O 50% | 0.74 | 1.60 | 1.95 | 1.43 |
| 36 | 6.00 | O 67% | 0.39 | 0.13 | 0.73 | 0.42 |
| 37 | 6.05 | O 45% | 0.62 | 0.77 | 1.17 | 0.85 |
| 38 | 6.14 | O 49% | 0.59 | 0.31 | 0.86 | 0.59 |
| 39 | 6.14 | O 55% | 0.59 | 0.31 | 0.86 | 0.59 |
| 40 | 6.23 | O 69% | 0.08 | −0.47 | 0.60 | 0.07 |
| 41 | 6.28 | O 63% | 0.98 | 0.69 | 1.42 | 1.03 |
| 42 | 6.36 | O 71% | −0.46 | −0.70 | 0.13 | −0.35 |
| 43 | 6.53 | O 58% | 0.06 | 0.45 | 0.36 | 0.29 |
| 44 | 6.59 | O 51% | 0.79 | 2.00 | 1.35 | 1.38 |
| 45 | 7.10 | O 60% | 0.40 | 1.35 | 0.72 | 0.82 |
| 46 | 7.23 | O 47% | 1.18 | 0.11 | 0.28 | 0.52 |
| 47 | 7.52 | O 69% | 0.18 | 1.42 | 0.28 | 0.63 |
| 48 | 7.63 | O 84% | 1.59 | 2.65 | 1.98 | 2.07 |
| 49 | 7.78 | O 65% | 0.66 | 1.78 | 1.00 | 1.15 |
| 50 | 7.79 | O 74% | 0.50 | 1.02 | 0.87 | 0.80 |
| 51 | 7.92 | O 85% | 1.23 | 0.07 | 0.41 | 0.57 |
| 52 | 7.99 | O 84% | 2.39 | 1.82 | 2.37 | 2.19 |
| 53 | 8.07 | O 63% | 1.87 | 1.24 | 1.82 | 1.64 |
| 54 | 8.09 | O 66% | 1.99 | 1.30 | 1.83 | 1.71 |
| 55 | 8.15 | Cr 50% | 0.82 | 0.67 | 1.00 | 0.83 |
| 56 | 8.25 | O 67% | 1.19 | 0.28 | 0.61 | 0.69 |
| 57 | 8.27 | O 71% | 0.93 | −0.02 | 0.22 | 0.38 |
| 58 | 8.33 | O 77% | 2.12 | 1.10 | 1.99 | 1.73 |
| 59 | 8.45 | O 87% | 1.04 | 0.93 | 1.46 | 1.14 |
| 60 | 8.50 | O 72% | 1.35 | 1.12 | 1.36 | 1.28 |
| 61 | 8.53 | O 74% | 0.96 | 0.81 | 0.94 | 0.90 |
| 62 | 8.59 | O 64% | 1.10 | 2.17 | 1.74 | 1.67 |
| 63 | 8.61 | O 40% | 1.36 | 1.16 | 1.52 | 1.35 |
| 64 | 8.68 | O 55% | 1.25 | 0.64 | 1.15 | 1.01 |
| 65 | 8.81 | Nb 48% | 0.80 | 2.04 | 1.38 | 1.41 |
| 66 | 8.89 | Nb 53% | 1.19 | 0.64 | 1.07 | 0.97 |
| 67 | 9.01 | O 70% | 0.78 | 0.86 | 0.32 | 0.65 |
| 68 | 9.19 | O 50% | 2.05 | 0.73 | 1.37 | 1.38 |
| 69 | 9.29 | O 80% | 1.16 | 1.69 | 0.10 | 0.98 |
| 70 | 9.39 | Nb 51% | 1.80 | 0.65 | 1.35 | 1.27 |
| 71 | 9.48 | O 92% | 1.03 | 1.14 | 0.87 | 1.02 |
| 72 | 9.70 | O 96% | 1.34 | 0.53 | 1.13 | 1.00 |
| 73 | 9.94 | O 82% | 0.73 | 0.74 | 0.52 | 0.66 |
| 74 | 10.18 | O 88% | 1.50 | 0.62 | 0.92 | 1.01 |
| 75 | 10.28 | O 82% | 2.06 | 1.10 | 0.78 | 1.31 |
| 76 | 10.50 | O 94% | 1.43 | 2.18 | 1.43 | 1.68 |
| 77 | 10.58 | O 88% | 2.27 | 0.45 | 0.54 | 1.09 |
| 78 | 10.78 | O 71% | 1.00 | 0.02 | 0.66 | 0.56 |
| 79 | 11.00 | O 90% | 2.16 | 0.99 | 1.49 | 1.55 |
| 80 | 11.05 | O 85% | 2.00 | 1.37 | 1.53 | 1.63 |
| 81 | 11.20 | O 53% | 2.60 | 1.08 | 1.73 | 1.80 |
| 82 | 11.25 | O 84% | 1.42 | 0.94 | 1.28 | 1.21 |
| 83 | 11.61 | O 97% | 0.73 | 1.40 | 0.99 | 1.04 |
| 84 | 11.71 | O 90% | 1.40 | 1.65 | 1.36 | 1.47 |
| 85 | 11.85 | O 96% | 1.03 | 0.35 | 1.10 | 0.83 |
| 86 | 11.94 | O 85% | 1.81 | 1.26 | 1.36 | 1.48 |
| 87 | 12.09 | O 96% | 1.52 | 0.30 | 0.97 | 0.93 |
| 88 | 12.30 | O 77% | 2.23 | 1.85 | 1.99 | 2.02 |
| 89 | 12.38 | O 86% | 1.91 | 1.49 | 1.92 | 1.77 |
| 90 | 12.54 | O 88% | 1.38 | 1.42 | 1.43 | 1.41 |
| 91 | 12.55 | O 88% | 1.36 | 1.27 | 1.08 | 1.24 |
| 92 | 12.64 | O 62% | 1.38 | 0.65 | 0.74 | 0.92 |
| 93 | 12.68 | O 92% | 1.72 | 1.72 | 1.27 | 1.57 |
| 94 | 12.72 | O 83% | 1.95 | 1.27 | 1.68 | 1.63 |
| 95 | 12.83 | O 78% | 1.93 | 1.92 | 2.19 | 2.01 |
| 96 | 12.92 | O 91% | 1.85 | 1.80 | 1.17 | 1.60 |
| 97 | 13.13 | O 82% | 1.43 | 1.72 | 1.15 | 1.43 |
| 98 | 13.88 | O 94% | 1.51 | 1.53 | 1.17 | 1.40 |
| 99 | 13.92 | O 94% | 1.42 | 1.49 | 1.27 | 1.39 |
| 100 | 14.10 | O 98% | 1.26 | 1.28 | 1.11 | 1.22 |
| 101 | 14.11 | O 95% | 1.45 | 1.62 | 1.13 | 1.40 |
| 102 | 14.35 | O 99% | 0.70 | 1.00 | 0.89 | 0.87 |
| 103 | 14.37 | O 93% | 2.19 | 1.56 | 0.68 | 1.48 |
| 104 | 14.63 | O 99% | 0.99 | 0.36 | 0.86 | 0.74 |
| 105 | 14.89 | O 97% | 1.51 | 1.31 | 0.71 | 1.17 |
| 106 | 14.93 | O 97% | 1.22 | 1.16 | 0.60 | 0.99 |
| 107 | 15.03 | O 96% | 1.26 | 1.00 | 0.70 | 0.99 |
| 108 | 15.08 | O 91% | 1.86 | 1.33 | 0.92 | 1.37 |
| 109 | 15.35 | O 92% | 1.64 | 1.11 | 0.98 | 1.24 |
| 110 | 15.41 | O 95% | 1.44 | 1.15 | 0.98 | 1.19 |
| 111 | 15.57 | O 94% | 1.40 | 1.13 | 1.12 | 1.22 |
| 112 | 15.59 | O 93% | 1.46 | 1.06 | 1.14 | 1.22 |
| 113 | 15.97 | O 93% | 1.31 | 1.00 | 1.21 | 1.17 |
| 114 | 16.17 | O 92% | 1.94 | 0.92 | 1.52 | 1.46 |
| 115 | 16.76 | O 90% | 1.41 | 1.24 | 1.51 | 1.39 |
| 116 | 17.11 | O 91% | 1.31 | 1.24 | 1.40 | 1.32 |
| 117 | 17.39 | O 96% | 1.81 | 0.98 | 1.42 | 1.40 |
| 118 | 17.58 | O 92% | 1.23 | 1.18 | 1.40 | 1.27 |
| 119 | 17.69 | O 95% | 1.62 | 1.05 | 1.38 | 1.35 |
| 120 | 17.88 | O 95% | 1.00 | 1.55 | 1.39 | 1.31 |
| 121 | 18.05 | O 93% | 1.35 | 0.96 | 1.31 | 1.21 |
| 122 | 18.45 | O 91% | 1.39 | 0.90 | 1.69 | 1.33 |
| 123 | 18.76 | O 93% | 1.34 | 0.85 | 1.67 | 1.29 |
| 124 | 18.83 | O 92% | 0.96 | 1.11 | 1.32 | 1.13 |
| 125 | 18.86 | O 95% | 1.49 | 0.66 | 1.33 | 1.16 |
| 126 | 19.19 | O 91% | 1.11 | 0.77 | 1.39 | 1.09 |
| 127 | 19.27 | O 96% | 1.33 | 0.96 | 1.75 | 1.35 |
| 128 | 19.41 | O 90% | 1.26 | 1.01 | 1.60 | 1.29 |
| 129 | 19.65 | O 87% | 0.88 | 1.03 | 1.30 | 1.07 |
| 130 | 19.94 | O 87% | 0.79 | 0.95 | 1.38 | 1.04 |
| 131 | 19.97 | O 88% | 0.87 | 1.00 | 1.48 | 1.12 |
| 132 | 20.08 | O 96% | 1.19 | 1.07 | 1.64 | 1.30 |
| 133 | 20.32 | O 86% | 1.07 | 0.44 | 1.35 | 0.96 |
| 134 | 23.35 | O 98% | 0.85 | 0.72 | 0.98 | 0.85 |
| 135 | 23.57 | O 99% | 0.86 | 0.74 | 1.06 | 0.89 |
| 136 | 23.78 | O 99% | 0.70 | 0.68 | 0.92 | 0.77 |
| 137 | 24.02 | O 98% | 0.71 | 0.59 | 0.96 | 0.75 |
| 138 | 24.06 | O 94% | 0.61 | 0.56 | 0.85 | 0.67 |
| 139 | 24.22 | O 93% | 0.66 | 0.45 | 0.88 | 0.66 |
| 140 | 24.23 | O 91% | 0.89 | 0.74 | 1.08 | 0.91 |
| 141 | 24.33 | O 94% | 1.07 | 0.74 | 1.29 | 1.03 |
| 142 | 24.95 | O 84% | 0.65 | 0.75 | 0.80 | 0.73 |
| 143 | 25.34 | O 81% | 0.64 | 0.72 | 0.73 | 0.70 |
| 144 | 25.42 | O 81% | 0.74 | 0.63 | 0.76 | 0.71 |

Over the whole mesh, with the branches numbered by frequency at each wave vector:

| Branch | Range (THz) | Mean γ | Its standard deviation | Heat capacity at 300 K (k) | Mostly |
| --- | --- | --- | --- | --- | --- |
| 1 | 0.42 to 2.90 | 1.34 | 0.31 | 0.990 | Eu 55% |
| 2 | 0.53 to 2.97 | 1.25 | 0.31 | 0.989 | Eu 57% |
| 3 | 0.95 to 3.03 | 1.10 | 0.33 | 0.988 | Eu 56% |
| 4 | 1.21 to 3.05 | 1.12 | 0.24 | 0.986 | Eu 57% |
| 5 | 1.31 to 3.10 | 1.15 | 0.30 | 0.985 | Eu 61% |
| 6 | 1.93 to 3.13 | 1.13 | 0.31 | 0.983 | Eu 61% |
| 7 | 2.04 to 3.23 | 1.16 | 0.25 | 0.981 | Eu 61% |
| 8 | 2.43 to 3.38 | 1.39 | 0.17 | 0.979 | Eu 62% |
| 9 | 2.81 to 3.47 | 1.40 | 0.18 | 0.978 | Eu 59% |
| 10 | 2.92 to 3.54 | 1.36 | 0.16 | 0.976 | Eu 62% |
| 11 | 3.29 to 3.62 | 1.44 | 0.22 | 0.974 | Eu 67% |
| 12 | 3.40 to 3.73 | 1.47 | 0.23 | 0.973 | Eu 66% |
| 13 | 3.49 to 3.79 | 1.39 | 0.25 | 0.972 | Eu 64% |
| 14 | 3.56 to 3.89 | 1.46 | 0.28 | 0.971 | Eu 63% |
| 15 | 3.70 to 4.01 | 1.39 | 0.25 | 0.969 | Eu 60% |
| 16 | 3.76 to 4.07 | 1.33 | 0.27 | 0.968 | Eu 55% |
| 17 | 3.90 to 4.16 | 1.31 | 0.24 | 0.966 | Eu 53% |
| 18 | 3.96 to 4.32 | 1.34 | 0.22 | 0.965 | Eu 52% |
| 19 | 4.09 to 4.37 | 1.36 | 0.22 | 0.963 | Eu 50% |
| 20 | 4.18 to 4.60 | 1.30 | 0.26 | 0.961 | Eu 43% |
| 21 | 4.27 to 4.65 | 1.32 | 0.20 | 0.959 | Eu 43% |
| 22 | 4.40 to 4.72 | 1.31 | 0.21 | 0.957 | Nb 42% |
| 23 | 4.48 to 4.87 | 1.29 | 0.19 | 0.955 | Nb 44% |
| 24 | 4.62 to 4.95 | 1.31 | 0.22 | 0.952 | Nb 46% |
| 25 | 4.74 to 5.12 | 1.28 | 0.21 | 0.950 | Nb 44% |
| 26 | 4.83 to 5.22 | 1.25 | 0.21 | 0.948 | Nb 45% |
| 27 | 4.98 to 5.46 | 1.23 | 0.20 | 0.945 | Nb 39% |
| 28 | 5.04 to 5.54 | 1.22 | 0.23 | 0.943 | Nb 38% |
| 29 | 5.12 to 5.77 | 1.24 | 0.22 | 0.941 | Nb 36% |
| 30 | 5.24 to 5.84 | 1.12 | 0.32 | 0.938 | O 34% |
| 31 | 5.38 to 5.96 | 1.13 | 0.30 | 0.935 | O 37% |
| 32 | 5.48 to 6.01 | 1.10 | 0.29 | 0.933 | O 42% |
| 33 | 5.62 to 6.12 | 1.24 | 0.43 | 0.930 | O 42% |
| 34 | 5.75 to 6.14 | 1.40 | 0.42 | 0.928 | O 40% |
| 35 | 5.84 to 6.28 | 1.40 | 0.31 | 0.926 | O 43% |
| 36 | 5.95 to 6.32 | 1.32 | 0.38 | 0.924 | O 44% |
| 37 | 6.07 to 6.39 | 1.32 | 0.38 | 0.921 | O 47% |
| 38 | 6.10 to 6.47 | 1.24 | 0.34 | 0.920 | O 49% |
| 39 | 6.18 to 6.58 | 1.09 | 0.28 | 0.917 | O 48% |
| 40 | 6.24 to 6.67 | 1.19 | 0.31 | 0.915 | O 48% |
| 41 | 6.32 to 6.76 | 1.17 | 0.31 | 0.913 | O 49% |
| 42 | 6.44 to 7.01 | 0.96 | 0.41 | 0.909 | O 50% |
| 43 | 6.58 to 7.20 | 0.57 | 0.29 | 0.904 | O 58% |
| 44 | 6.68 to 7.34 | 0.60 | 0.20 | 0.900 | O 62% |
| 45 | 6.97 to 7.49 | 0.59 | 0.16 | 0.896 | O 65% |
| 46 | 7.05 to 7.63 | 0.59 | 0.17 | 0.892 | O 62% |
| 47 | 7.26 to 7.71 | 0.52 | 0.24 | 0.888 | O 64% |
| 48 | 7.38 to 7.80 | 0.56 | 0.32 | 0.886 | O 65% |
| 49 | 7.55 to 7.85 | 0.65 | 0.32 | 0.883 | O 65% |
| 50 | 7.62 to 7.90 | 0.72 | 0.27 | 0.881 | O 67% |
| 51 | 7.71 to 8.01 | 0.85 | 0.34 | 0.878 | O 67% |
| 52 | 7.82 to 8.18 | 0.78 | 0.37 | 0.875 | O 65% |
| 53 | 7.88 to 8.27 | 0.87 | 0.36 | 0.873 | O 66% |
| 54 | 7.95 to 8.31 | 0.98 | 0.41 | 0.870 | O 67% |
| 55 | 8.06 to 8.43 | 1.29 | 0.41 | 0.866 | O 69% |
| 56 | 8.23 to 8.49 | 1.34 | 0.38 | 0.863 | O 70% |
| 57 | 8.29 to 8.57 | 1.41 | 0.31 | 0.861 | O 70% |
| 58 | 8.34 to 8.72 | 1.43 | 0.32 | 0.858 | O 73% |
| 59 | 8.43 to 8.81 | 1.43 | 0.32 | 0.855 | O 73% |
| 60 | 8.49 to 8.89 | 1.28 | 0.39 | 0.852 | O 75% |
| 61 | 8.52 to 8.98 | 1.10 | 0.33 | 0.849 | O 75% |
| 62 | 8.60 to 9.07 | 1.17 | 0.29 | 0.847 | O 77% |
| 63 | 8.65 to 9.39 | 1.39 | 0.37 | 0.843 | O 77% |
| 64 | 8.74 to 9.47 | 1.36 | 0.31 | 0.840 | O 77% |
| 65 | 8.80 to 9.56 | 1.28 | 0.31 | 0.837 | O 77% |
| 66 | 8.95 to 9.68 | 1.24 | 0.30 | 0.834 | O 76% |
| 67 | 9.03 to 9.72 | 1.30 | 0.27 | 0.831 | O 77% |
| 68 | 9.17 to 9.86 | 1.38 | 0.24 | 0.828 | O 78% |
| 69 | 9.31 to 9.94 | 1.38 | 0.24 | 0.825 | O 81% |
| 70 | 9.36 to 10.07 | 1.43 | 0.21 | 0.821 | O 79% |
| 71 | 9.47 to 10.15 | 1.42 | 0.23 | 0.817 | O 80% |
| 72 | 9.66 to 10.21 | 1.39 | 0.18 | 0.813 | O 82% |
| 73 | 9.90 to 10.36 | 1.28 | 0.29 | 0.808 | O 79% |
| 74 | 9.97 to 10.47 | 1.31 | 0.21 | 0.804 | O 80% |
| 75 | 10.14 to 10.60 | 1.40 | 0.17 | 0.800 | O 79% |
| 76 | 10.35 to 10.67 | 1.49 | 0.20 | 0.795 | O 78% |
| 77 | 10.47 to 10.72 | 1.48 | 0.19 | 0.791 | O 78% |
| 78 | 10.59 to 10.91 | 1.41 | 0.22 | 0.787 | O 81% |
| 79 | 10.74 to 11.02 | 1.40 | 0.17 | 0.782 | O 85% |
| 80 | 10.83 to 11.11 | 1.34 | 0.18 | 0.777 | O 87% |
| 81 | 10.95 to 11.24 | 1.36 | 0.19 | 0.773 | O 85% |
| 82 | 11.16 to 11.37 | 1.33 | 0.12 | 0.768 | O 87% |
| 83 | 11.25 to 11.59 | 1.26 | 0.16 | 0.763 | O 86% |
| 84 | 11.36 to 11.80 | 1.22 | 0.18 | 0.757 | O 85% |
| 85 | 11.49 to 12.00 | 1.22 | 0.17 | 0.753 | O 88% |
| 86 | 11.60 to 12.11 | 1.24 | 0.19 | 0.748 | O 88% |
| 87 | 11.70 to 12.26 | 1.37 | 0.13 | 0.743 | O 88% |
| 88 | 11.81 to 12.36 | 1.50 | 0.17 | 0.737 | O 84% |
| 89 | 12.10 to 12.52 | 1.39 | 0.22 | 0.731 | O 80% |
| 90 | 12.23 to 12.58 | 1.49 | 0.10 | 0.727 | O 79% |
| 91 | 12.32 to 12.83 | 1.42 | 0.12 | 0.722 | O 83% |
| 92 | 12.50 to 13.00 | 1.48 | 0.22 | 0.714 | O 89% |
| 93 | 12.72 to 13.12 | 1.55 | 0.13 | 0.707 | O 88% |
| 94 | 12.77 to 13.21 | 1.50 | 0.14 | 0.704 | O 87% |
| 95 | 12.84 to 13.30 | 1.47 | 0.16 | 0.701 | O 89% |
| 96 | 12.89 to 13.40 | 1.47 | 0.12 | 0.696 | O 91% |
| 97 | 13.16 to 13.64 | 1.49 | 0.11 | 0.690 | O 90% |
| 98 | 13.41 to 13.86 | 1.37 | 0.12 | 0.681 | O 94% |
| 99 | 13.48 to 13.96 | 1.31 | 0.09 | 0.676 | O 94% |
| 100 | 13.52 to 14.16 | 1.31 | 0.12 | 0.671 | O 95% |
| 101 | 13.85 to 14.26 | 1.31 | 0.07 | 0.666 | O 95% |
| 102 | 13.97 to 14.40 | 1.27 | 0.10 | 0.662 | O 95% |
| 103 | 14.10 to 14.53 | 1.21 | 0.13 | 0.658 | O 94% |
| 104 | 14.19 to 14.70 | 1.17 | 0.16 | 0.651 | O 95% |
| 105 | 14.52 to 14.86 | 0.98 | 0.18 | 0.645 | O 95% |
| 106 | 14.59 to 14.98 | 1.07 | 0.19 | 0.639 | O 95% |
| 107 | 14.76 to 15.08 | 1.03 | 0.18 | 0.636 | O 95% |
| 108 | 14.78 to 15.18 | 1.04 | 0.17 | 0.632 | O 95% |
| 109 | 14.86 to 15.30 | 1.02 | 0.14 | 0.628 | O 95% |
| 110 | 14.90 to 15.43 | 1.14 | 0.13 | 0.623 | O 94% |
| 111 | 15.24 to 15.66 | 1.25 | 0.08 | 0.616 | O 91% |
| 112 | 15.27 to 15.85 | 1.25 | 0.08 | 0.611 | O 91% |
| 113 | 15.69 to 16.46 | 1.26 | 0.07 | 0.594 | O 92% |
| 114 | 16.10 to 16.65 | 1.39 | 0.07 | 0.579 | O 89% |
| 115 | 16.53 to 17.09 | 1.44 | 0.11 | 0.565 | O 91% |
| 116 | 16.85 to 17.45 | 1.32 | 0.08 | 0.553 | O 91% |
| 117 | 16.96 to 17.70 | 1.29 | 0.04 | 0.542 | O 91% |
| 118 | 17.27 to 18.10 | 1.28 | 0.03 | 0.533 | O 92% |
| 119 | 17.63 to 18.30 | 1.27 | 0.03 | 0.526 | O 92% |
| 120 | 17.87 to 18.47 | 1.24 | 0.05 | 0.515 | O 91% |
| 121 | 18.08 to 18.66 | 1.26 | 0.04 | 0.508 | O 92% |
| 122 | 18.45 to 18.82 | 1.24 | 0.04 | 0.500 | O 92% |
| 123 | 18.61 to 19.01 | 1.21 | 0.06 | 0.494 | O 92% |
| 124 | 18.77 to 19.08 | 1.20 | 0.05 | 0.490 | O 92% |
| 125 | 18.88 to 19.22 | 1.19 | 0.05 | 0.485 | O 92% |
| 126 | 19.10 to 19.42 | 1.18 | 0.05 | 0.480 | O 91% |
| 127 | 19.21 to 19.70 | 1.12 | 0.06 | 0.472 | O 90% |
| 128 | 19.40 to 20.06 | 1.09 | 0.08 | 0.463 | O 89% |
| 129 | 19.69 to 20.57 | 1.08 | 0.04 | 0.452 | O 90% |
| 130 | 19.90 to 20.84 | 1.04 | 0.05 | 0.442 | O 90% |
| 131 | 20.10 to 21.12 | 1.04 | 0.10 | 0.432 | O 90% |
| 132 | 20.18 to 21.38 | 1.03 | 0.09 | 0.422 | O 89% |
| 133 | 20.34 to 21.87 | 1.00 | 0.08 | 0.412 | O 89% |
| 134 | 21.51 to 23.38 | 0.93 | 0.06 | 0.386 | O 89% |
| 135 | 21.83 to 23.59 | 0.86 | 0.06 | 0.368 | O 91% |
| 136 | 22.23 to 23.84 | 0.91 | 0.09 | 0.352 | O 92% |
| 137 | 23.51 to 24.00 | 0.81 | 0.05 | 0.337 | O 95% |
| 138 | 23.80 to 24.13 | 0.79 | 0.04 | 0.332 | O 95% |
| 139 | 23.91 to 24.26 | 0.75 | 0.03 | 0.329 | O 95% |
| 140 | 24.01 to 24.39 | 0.76 | 0.04 | 0.325 | O 94% |
| 141 | 24.10 to 24.50 | 0.78 | 0.05 | 0.322 | O 94% |
| 142 | 24.19 to 24.72 | 0.81 | 0.03 | 0.318 | O 93% |
| 143 | 24.28 to 25.48 | 0.77 | 0.04 | 0.313 | O 91% |
| 144 | 24.49 to 25.91 | 0.73 | 0.05 | 0.305 | O 90% |

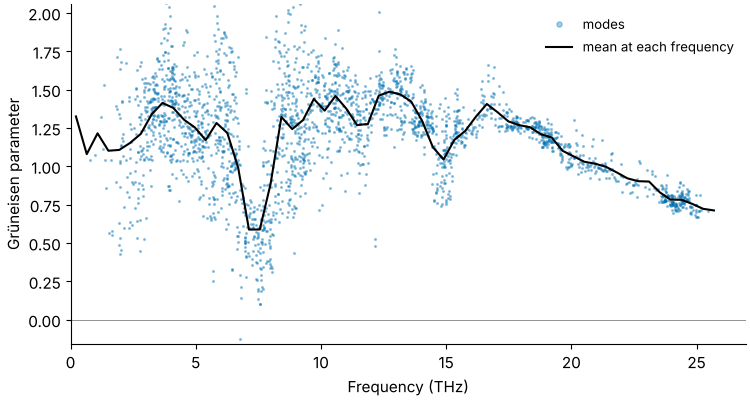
The volume Grüneisen parameters of 2,500 modes of S2 picked at random from the mesh, of which 10 lie outside the plot. A positive one softens as the crystal swells. Modes with a negative one hold 0.0% of the heat capacity at 300 K.

#### Expansion to first order

Warming at a fixed cell builds up a thermal pressure, positive in compression, whose slope with temperature is Σ c·γᵢ/V over the modes, where c is a mode's heat capacity. Letting the cell yield turns that into α = S·Σ c·γ/V. At 300 K, Cv = 2.2595 k per atom and V = 11.992 Å³ per atom, so Cv/V = 2.6014 MPa/K.

| Direction | γ, weighted by heat capacity | Thermal pressure's slope (MPa/K) | α (10⁻⁶/K) |
| --- | --- | --- | --- |
| xx | 1.247 | 3.245 | 5.82 |
| yy | 1.233 | 3.207 | 8.36 |
| zz | 1.161 | 3.021 | 3.68 |
| yz | −0.109 | −0.285 | −3.70 |
| xz | −0.077 | −0.200 | −1.22 |
| xy | −0.013 | −0.033 | −0.26 |

The first three add up to a volume coefficient of 17.9×10⁻⁶/K, and the shears are engineering strains. The tensor's principal values are 2.9, 5.9, 9.0×10⁻⁶/K. Zero-point motion alone swells the static cell by 0.60% in volume. The heat capacity at constant pressure adds T·V·α·C·α, which is 0.0151 k per atom at 300 K.

| T (K) | γ = αBV/Cv | α along a (10⁻⁶/K) | along b | along c | α volume | Volume over the static one (%) | Cp (J/(K mol of atoms)) |
| --- | --- | --- | --- | --- | --- | --- | --- |
| 30 | 1.284 | 0.11 | 0.47 | 0.09 | 0.67 | 0.602 | 0.661 |
| 40 | 1.295 | 0.25 | 0.96 | 0.21 | 1.43 | 0.603 | 1.403 |
| 50 | 1.287 | 0.43 | 1.50 | 0.36 | 2.31 | 0.605 | 2.291 |
| 75 | 1.254 | 1.01 | 2.84 | 0.76 | 4.67 | 0.613 | 4.743 |
| 100 | 1.236 | 1.73 | 4.01 | 1.15 | 6.97 | 0.628 | 7.190 |
| 125 | 1.230 | 2.48 | 4.99 | 1.52 | 9.11 | 0.648 | 9.450 |
| 150 | 1.226 | 3.19 | 5.80 | 1.88 | 11.01 | 0.673 | 11.463 |
| 200 | 1.221 | 4.37 | 7.01 | 2.54 | 14.08 | 0.736 | 14.736 |
| 250 | 1.216 | 5.22 | 7.81 | 3.08 | 16.28 | 0.813 | 17.148 |
| 300 | 1.211 | 5.82 | 8.36 | 3.51 | 17.86 | 0.898 | 18.913 |
| 350 | 1.207 | 6.25 | 8.74 | 3.84 | 19.00 | 0.991 | 20.214 |
| 400 | 1.204 | 6.56 | 9.02 | 4.09 | 19.83 | 1.088 | 21.188 |
| 450 | 1.201 | 6.79 | 9.22 | 4.28 | 20.45 | 1.189 | 21.932 |
| 500 | 1.199 | 6.96 | 9.37 | 4.43 | 20.93 | 1.292 | 22.511 |
| 600 | 1.196 | 7.20 | 9.58 | 4.64 | 21.59 | 1.505 | 23.343 |
| 700 | 1.195 | 7.36 | 9.71 | 4.78 | 22.01 | 1.723 | 23.905 |
| 800 | 1.193 | 7.46 | 9.80 | 4.87 | 22.29 | 1.945 | 24.308 |
| 900 | 1.192 | 7.53 | 9.86 | 4.94 | 22.49 | 2.168 | 24.615 |
| 1000 | 1.192 | 7.58 | 9.90 | 4.99 | 22.64 | 2.394 | 24.858 |

Under 30 K the mesh is too coarse for the few modes that count.

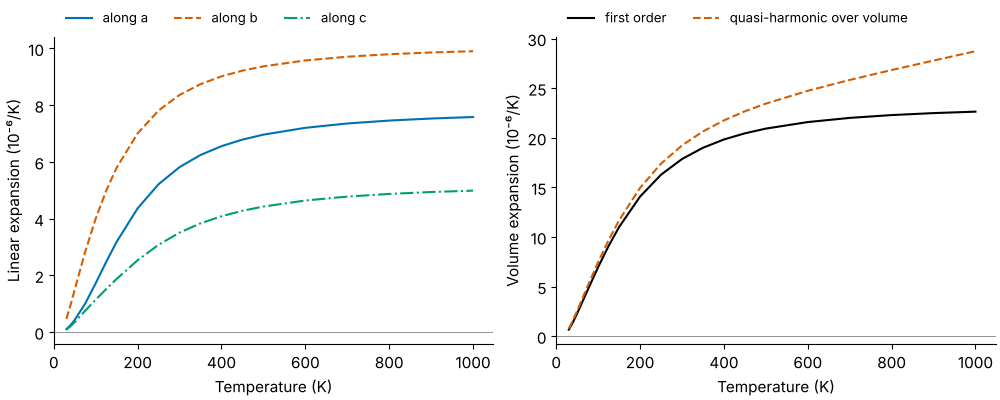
The coefficients of thermal expansion of S2, along the conventional cell's axes to first order (left) and of its volume (right). The quasi-harmonic curve ends where its least free energy leaves the volumes in the fit, or at 1,000 K.

#### The quasi-harmonic approximation over volume

At each of these volumes the cell's shape and the atoms were relaxed in the static potential, and the phonons were calculated again. Energies are in meV per atom, the static one being measured from the static minimum.

| Change (%) | Volume (Å³/atom) | Static energy | Static pressure (GPa) | Lowest mode (THz) | Mean (THz) | Phonons' free energy at 0 K | 300 K | 600 K | 900 K | In the fit |
| --- | --- | --- | --- | --- | --- | --- | --- | --- | --- | --- |
| −3.5 | 11.572 | 8.58 | 6.745 | 0.43 | 11.656 | 72.31 | 48.64 | −30.39 | −145.85 | yes |
| −2.0 | 11.752 | 2.73 | 3.706 | 0.43 | 11.454 | 71.05 | 46.86 | −33.32 | −150.05 | yes |
| −1.0 | 11.872 | 0.67 | 1.812 | 0.43 | 11.328 | 70.27 | 45.75 | −35.15 | −152.67 | yes |
| 0.0 | 11.992 | 0.00 | 0.000 | 0.42 | 11.202 | 69.49 | 44.60 | −37.06 | −155.41 | yes |
| 1.0 | 12.112 | 0.65 | −1.717 | 0.41 | 11.075 | 68.70 | 43.41 | −39.06 | −158.29 | yes |
| 2.0 | 12.232 | 2.55 | −3.344 | 0.40 | 10.951 | 67.93 | 42.22 | −41.06 | −161.20 | yes |
| 3.5 | 12.412 | 7.60 | −5.623 | 0.39 | 10.767 | 66.79 | 40.42 | −44.15 | −165.67 | yes |
| 5.0 | 12.592 | 15.10 | −7.709 | 0.37 | 10.588 | 65.68 | 38.57 | −47.34 | −170.30 | yes |
| 7.0 | 12.832 | 28.55 | −10.197 | 0.35 | 10.355 | 64.24 | 36.05 | −51.76 | −176.75 | yes |
| 9.5 | 13.131 | 41.07 | −11.806 | 0.25 | 10.167 | 63.07 | 33.41 | −56.60 | −183.86 | no |

Modes that are imaginary or under 0.1 THz are left out of the sums, and take their entropy with them. So the fit uses the longest run of volumes round the static one in which a real lowest mode keeps a third of its frequency, the share that is left out changes by under 0.05%, the cell relaxed, and the results lie on smooth curves.

The static energy is fitted by a third-order Birch–Murnaghan curve, which gives the calculated pressures within 0.05 GPa, and the phonons' free energy by a parabola, which misses it at 300 K by at most 0.048 meV per atom. Their sum F is least at the equilibrium volume. There B = V·∂²F/∂V², α = (∂s/∂V)/B with s the entropy, and Cp = Cv + T·V·B·α².

| T (K) | Volume (Å³/atom) | B (GPa) | α volume (10⁻⁶/K) | The same to first order | Cp (J/(K mol of atoms)) |
| --- | --- | --- | --- | --- | --- |
| 0 | 12.0638 | 172.6 | 0.0 | 0.0 | 0.000 |
| 50 | 12.0641 | 172.5 | 2.6 | 2.3 | 2.327 |
| 75 | 12.0653 | 172.2 | 5.1 | 4.7 | 4.800 |
| 100 | 12.0672 | 171.8 | 7.5 | 7.0 | 7.264 |
| 125 | 12.0697 | 171.3 | 9.7 | 9.1 | 9.536 |
| 150 | 12.0729 | 170.8 | 11.7 | 11.0 | 11.556 |
| 200 | 12.0811 | 169.6 | 15.0 | 14.1 | 14.837 |
| 250 | 12.0908 | 168.3 | 17.4 | 16.3 | 17.250 |
| 300 | 12.1019 | 167.0 | 19.2 | 17.9 | 19.014 |
| 350 | 12.1141 | 165.6 | 20.6 | 19.0 | 20.315 |
| 400 | 12.1270 | 164.2 | 21.8 | 19.8 | 21.290 |
| 450 | 12.1406 | 162.8 | 22.7 | 20.5 | 22.036 |
| 500 | 12.1544 | 161.4 | 23.4 | 20.9 | 22.620 |
| 600 | 12.1837 | 158.5 | 24.7 | 21.6 | 23.466 |
| 700 | 12.2145 | 155.5 | 25.8 | 22.0 | 24.052 |
| 800 | 12.2470 | 152.5 | 26.8 | 22.3 | 24.487 |
| 900 | 12.2803 | 149.5 | 27.8 | 22.5 | 24.834 |
| 1000 | 12.3150 | 146.4 | 28.7 | 22.6 | 25.127 |

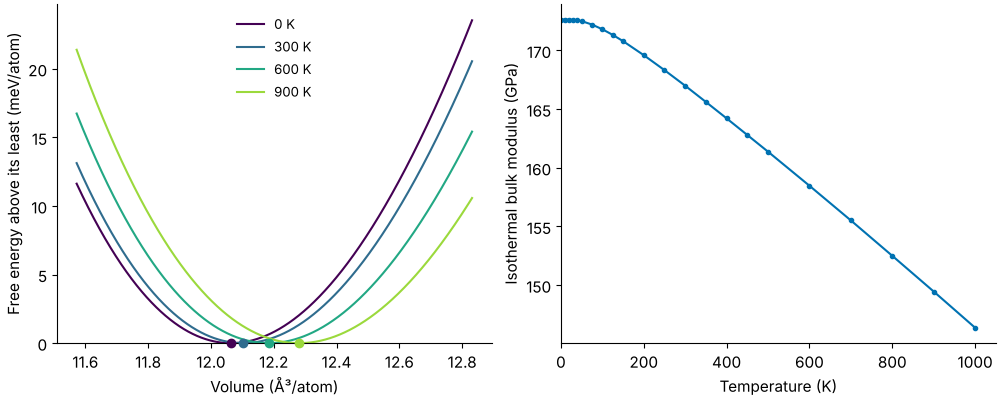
The fitted quasi-harmonic free energy of S2 against volume, each curve measured from its own lowest value, with a dot on each minimum that lies inside the range (left). The bulk modulus is the curvature at the minimum (right).

#### Error bars

The first-order calculation was repeated with a supercell of 384 atoms, a mesh of 8×8×2 and strains of ±1.0%. Its lowest mode is 0.46 THz. At 300 K the two runs give the following.

| Run | α along a (10⁻⁶/K) | along b | along c | α volume | γ = αBV/Cv | Static B (GPa) | Cp (J/(K mol of atoms)) | Entropy (J/(K mol of atoms)) |
| --- | --- | --- | --- | --- | --- | --- | --- | --- |
| Main | 5.82 | 8.36 | 3.51 | 17.86 | 1.21 | 176.36 | 18.91 | 18.31 |
| Repeated | 5.72 | 7.92 | 3.66 | 17.47 | 1.18 | 176.39 | 18.91 | 18.33 |

The fit over volume was repeated without an outer volume.

| Fit | B (GPa) | α volume (10⁻⁶/K) |
| --- | --- | --- |
| All volumes | 167.00 | 19.23 |
| Without the smallest | 167.04 | 19.02 |
| Without the largest | 167.44 | 19.14 |

| Value | Source | Arithmetic | Change |
| --- | --- | --- | --- |
| Volume expansion, first order (10⁻⁶/K) | supercell, mesh and strain | 17.47 − 17.86 | −0.39 |
| Volume expansion, first order (10⁻⁶/K) | the two theories | 19.23 − 17.86 | 1.37 |
| Volume expansion, quasi-harmonic over volume (10⁻⁶/K) | the two theories | 17.86 − 19.23 | −1.37 |
| Volume expansion, quasi-harmonic over volume (10⁻⁶/K) | the fit's range | 19.02 − 19.23 | −0.21 |
| Grüneisen parameter, αBV/Cv | supercell, mesh and strain | 1.18 − 1.21 | −0.03 |
| Grüneisen parameter, αBV/Cv | the two theories | 1.37 × 0.0678, which is BV/Cv in 10⁶ K | 0.09 |
| Cp (J/(K mol of atoms)) | supercell, mesh and strain | 18.91 − 18.91 | 0.00 |
| Cp (J/(K mol of atoms)) | the expansion's bar | 2 × 1.42/17.86 × 0.13, which is Cp − Cv | 0.02 |
| Vibrational entropy (J/(K mol of atoms)) | supercell, mesh and strain | 18.33 − 18.31 | 0.02 |
| Static bulk modulus (GPa) | supercell, mesh and strain | 176.39 − 176.36 | 0.03 |
| Bulk modulus, quasi-harmonic over volume (GPa) | the fit's range | 167.44 − 167.00 | 0.44 |

A value's bar is the root of the sum of the squares of its changes, and at least one in the last place that is printed.

### The polymorph's values

| At 300 K | Value | Error bar | The bar covers |
| --- | --- | --- | --- |
| Volume expansion, first order (10⁻⁶/K) | 17.9 | ±1.4 | supercell, mesh and strain; the two theories |
| Volume expansion, quasi-harmonic over volume (10⁻⁶/K) | 19.2 | ±1.4 | the two theories; the fit's range |
| Grüneisen parameter, αBV/Cv | 1.21 | ±0.09 | supercell, mesh and strain; the two theories |
| Cp (J/(K mol of atoms)) | 18.91 | ±0.02 | supercell, mesh and strain; the expansion's bar |
| Vibrational entropy (J/(K mol of atoms)) | 18.31 | ±0.02 | supercell, mesh and strain |
| Static bulk modulus (GPa) | 176.4 | ±0.1 | supercell, mesh and strain |
| Bulk modulus, quasi-harmonic over volume (GPa) | 167.0 | ±0.4 | the fit's range |
| Cp (J/(g K)) | 0.400 | ±0.001 | supercell, mesh and strain; the expansion's bar |
| Debye temperature of the hot limit, from the mean square frequency (K) | 791 | not calculated | nothing |

The linear expansion of S2 at 300 K, to first order and in 10⁻⁶/K, is:

| Run | Along a | Along b | Along c | Least principal value | Middle | Greatest |
| --- | --- | --- | --- | --- | --- | --- |
| Main | 5.8 | 8.4 | 3.5 | 2.9 | 5.9 | 9.0 |
| Repeated with other settings | 5.7 | 7.9 | 3.7 | 2.9 | 5.8 | 8.8 |

No bar covers anharmonicity beyond the quasi-harmonic level or the functional's error. The potential has no spins, so magnetic order, its heat capacity and its coupling to the lattice are left out. No separate long-range electric term is added to the phonons, so the splitting of longitudinal from transverse optical modes is missing at Γ and rough near it. Values above room temperature assume that the phase survives. The electrons' heat capacity is left out.

## Local structure and the atoms' vibrations of polymorph S2

The phonons here are calculated in the learned interatomic potential that was used for the structure search.

Total scattering and X-ray absorption fine structure see distances between atoms, blurred by vibration. Neighbours tend to move together, so the blur is less than their separate motions would give. For two atoms joined by the unit vector d, the mean square relative displacement is σ² = d·U₁·d + d·U₂·d − 2⟨(d·u₁)(d·u₂)⟩, where U is an atom's own mean square displacement and the last term is summed over all the phonons with their phases.

### Polymorph S2

The phonons are the learned potential's, from a supercell of 576 atoms and a mesh of 12×10×2 wave vectors. Distances are those of its static structure, with no thermal expansion.

#### Near contacts

Each row is a set of contacts that symmetry makes equal, in the first shell of its two elements. Two elements are listed if their shortest distance is within 1.25 times the larger of their nearest-neighbour distances. A shell ends at the widest gap in their distances that begins within 1.35 times the shortest. σ² is in Å². The last column is the share of the two atoms' separate motion at 300 K that their moving together removes.

| Pair | Length (Å) | In the primitive cell | σ² at 20 K | σ² at 100 K | σ² at 200 K | σ² at 300 K | σ² at 450 K | σ² at 600 K | Correlation |
| --- | --- | --- | --- | --- | --- | --- | --- | --- | --- |
| Cr–O | 1.963 | 1 | 0.0027 | 0.0027 | 0.0029 | 0.0034 | 0.0043 | 0.0054 | 48% |
| Cr–O | 1.963 | 1 | 0.0027 | 0.0027 | 0.0029 | 0.0034 | 0.0043 | 0.0054 | 48% |
| Cr–O | 1.964 | 1 | 0.0027 | 0.0027 | 0.0030 | 0.0034 | 0.0044 | 0.0054 | 48% |
| Cr–O | 1.964 | 1 | 0.0027 | 0.0027 | 0.0030 | 0.0034 | 0.0044 | 0.0054 | 48% |
| Cr–O | 2.003 | 1 | 0.0030 | 0.0031 | 0.0034 | 0.0040 | 0.0052 | 0.0065 | 47% |
| Cr–O | 2.003 | 1 | 0.0030 | 0.0031 | 0.0034 | 0.0040 | 0.0052 | 0.0065 | 47% |
| Cr–O | 2.004 | 1 | 0.0030 | 0.0031 | 0.0034 | 0.0040 | 0.0052 | 0.0065 | 47% |
| Cr–O | 2.005 | 1 | 0.0030 | 0.0031 | 0.0034 | 0.0040 | 0.0052 | 0.0066 | 47% |
| Cr–O | 2.007 | 1 | 0.0029 | 0.0030 | 0.0033 | 0.0040 | 0.0051 | 0.0065 | 47% |
| Cr–O | 2.007 | 1 | 0.0029 | 0.0030 | 0.0033 | 0.0040 | 0.0051 | 0.0065 | 47% |
| Cr–O | 2.007 | 1 | 0.0029 | 0.0030 | 0.0033 | 0.0040 | 0.0051 | 0.0065 | 47% |
| Cr–O | 2.008 | 1 | 0.0029 | 0.0030 | 0.0033 | 0.0040 | 0.0052 | 0.0065 | 47% |
| Nb–O | 1.832 | 1 | 0.0017 | 0.0018 | 0.0018 | 0.0020 | 0.0023 | 0.0027 | 75% |
| Nb–O | 1.836 | 1 | 0.0018 | 0.0018 | 0.0018 | 0.0020 | 0.0023 | 0.0028 | 74% |
| Nb–O | 1.836 | 1 | 0.0018 | 0.0018 | 0.0018 | 0.0020 | 0.0023 | 0.0028 | 74% |
| Nb–O | 1.837 | 1 | 0.0018 | 0.0018 | 0.0018 | 0.0020 | 0.0023 | 0.0028 | 74% |
| Nb–O | 1.841 | 1 | 0.0018 | 0.0018 | 0.0018 | 0.0020 | 0.0023 | 0.0028 | 74% |
| Nb–O | 1.842 | 1 | 0.0018 | 0.0018 | 0.0018 | 0.0020 | 0.0023 | 0.0028 | 74% |
| Nb–O | 1.847 | 1 | 0.0018 | 0.0018 | 0.0019 | 0.0020 | 0.0024 | 0.0028 | 74% |
| Nb–O | 1.848 | 1 | 0.0018 | 0.0018 | 0.0019 | 0.0020 | 0.0024 | 0.0028 | 74% |
| Nb–O | 1.849 | 1 | 0.0018 | 0.0018 | 0.0019 | 0.0020 | 0.0024 | 0.0029 | 74% |
| Nb–O | 1.852 | 1 | 0.0018 | 0.0018 | 0.0019 | 0.0020 | 0.0024 | 0.0029 | 73% |
| Nb–O | 1.852 | 1 | 0.0018 | 0.0018 | 0.0019 | 0.0020 | 0.0024 | 0.0029 | 73% |
| Nb–O | 1.853 | 1 | 0.0018 | 0.0018 | 0.0019 | 0.0020 | 0.0024 | 0.0029 | 73% |
| Nb–O | 1.907 | 1 | 0.0020 | 0.0020 | 0.0021 | 0.0023 | 0.0028 | 0.0034 | 64% |
| Nb–O | 1.908 | 1 | 0.0020 | 0.0020 | 0.0021 | 0.0023 | 0.0028 | 0.0034 | 64% |
| Nb–O | 1.908 | 1 | 0.0020 | 0.0020 | 0.0021 | 0.0023 | 0.0028 | 0.0034 | 64% |
| Nb–O | 1.909 | 1 | 0.0020 | 0.0020 | 0.0021 | 0.0023 | 0.0028 | 0.0035 | 64% |
| Nb–O | 1.971 | 1 | 0.0022 | 0.0023 | 0.0025 | 0.0029 | 0.0036 | 0.0045 | 60% |
| Nb–O | 1.972 | 1 | 0.0022 | 0.0023 | 0.0025 | 0.0029 | 0.0036 | 0.0045 | 60% |
| Nb–O | 1.972 | 1 | 0.0022 | 0.0023 | 0.0025 | 0.0029 | 0.0036 | 0.0045 | 59% |
| Nb–O | 1.973 | 1 | 0.0022 | 0.0023 | 0.0025 | 0.0029 | 0.0036 | 0.0045 | 59% |
| Nb–O | 1.978 | 1 | 0.0023 | 0.0024 | 0.0026 | 0.0030 | 0.0039 | 0.0048 | 59% |
| Nb–O | 1.978 | 1 | 0.0024 | 0.0025 | 0.0027 | 0.0032 | 0.0041 | 0.0051 | 58% |
| Nb–O | 1.979 | 1 | 0.0023 | 0.0024 | 0.0026 | 0.0031 | 0.0039 | 0.0048 | 58% |
| Nb–O | 1.980 | 1 | 0.0023 | 0.0024 | 0.0026 | 0.0031 | 0.0039 | 0.0049 | 58% |
| Nb–O | 1.980 | 1 | 0.0023 | 0.0024 | 0.0026 | 0.0031 | 0.0039 | 0.0048 | 59% |
| Nb–O | 1.981 | 1 | 0.0024 | 0.0025 | 0.0027 | 0.0032 | 0.0041 | 0.0051 | 57% |
| Nb–O | 1.981 | 1 | 0.0024 | 0.0025 | 0.0027 | 0.0032 | 0.0041 | 0.0051 | 58% |
| Nb–O | 1.981 | 1 | 0.0024 | 0.0025 | 0.0027 | 0.0032 | 0.0041 | 0.0051 | 57% |
| Nb–O | 2.004 | 1 | 0.0025 | 0.0026 | 0.0029 | 0.0035 | 0.0045 | 0.0057 | 51% |
| Nb–O | 2.005 | 1 | 0.0025 | 0.0026 | 0.0029 | 0.0035 | 0.0045 | 0.0057 | 51% |
| Nb–O | 2.006 | 1 | 0.0025 | 0.0025 | 0.0029 | 0.0034 | 0.0045 | 0.0056 | 52% |
| Nb–O | 2.008 | 1 | 0.0025 | 0.0026 | 0.0029 | 0.0035 | 0.0045 | 0.0057 | 51% |
| Nb–O | 2.150 | 1 | 0.0031 | 0.0033 | 0.0039 | 0.0049 | 0.0066 | 0.0084 | 34% |
| Nb–O | 2.151 | 1 | 0.0031 | 0.0033 | 0.0039 | 0.0049 | 0.0066 | 0.0085 | 35% |
| Nb–O | 2.151 | 1 | 0.0031 | 0.0033 | 0.0039 | 0.0049 | 0.0066 | 0.0084 | 34% |
| Nb–O | 2.156 | 1 | 0.0031 | 0.0033 | 0.0039 | 0.0049 | 0.0066 | 0.0085 | 34% |
| Nb–O | 2.168 | 1 | 0.0031 | 0.0033 | 0.0040 | 0.0050 | 0.0068 | 0.0087 | 35% |
| Nb–O | 2.169 | 1 | 0.0031 | 0.0033 | 0.0040 | 0.0050 | 0.0068 | 0.0087 | 35% |
| Nb–O | 2.170 | 1 | 0.0031 | 0.0033 | 0.0040 | 0.0051 | 0.0068 | 0.0088 | 35% |
| Nb–O | 2.180 | 1 | 0.0031 | 0.0034 | 0.0041 | 0.0052 | 0.0071 | 0.0090 | 34% |
| Nb–O | 2.232 | 1 | 0.0035 | 0.0038 | 0.0047 | 0.0061 | 0.0084 | 0.0108 | 29% |
| Nb–O | 2.234 | 1 | 0.0035 | 0.0038 | 0.0048 | 0.0062 | 0.0085 | 0.0109 | 28% |
| Nb–O | 2.237 | 1 | 0.0035 | 0.0038 | 0.0048 | 0.0062 | 0.0085 | 0.0110 | 28% |
| Nb–O | 2.242 | 1 | 0.0036 | 0.0038 | 0.0049 | 0.0063 | 0.0087 | 0.0112 | 28% |
| Nb–O | 2.258 | 1 | 0.0038 | 0.0042 | 0.0054 | 0.0071 | 0.0099 | 0.0128 | 21% |
| Nb–O | 2.259 | 1 | 0.0038 | 0.0041 | 0.0054 | 0.0071 | 0.0099 | 0.0128 | 22% |
| Nb–O | 2.278 | 1 | 0.0039 | 0.0044 | 0.0058 | 0.0076 | 0.0107 | 0.0139 | 18% |
| Nb–O | 2.279 | 1 | 0.0039 | 0.0043 | 0.0058 | 0.0076 | 0.0106 | 0.0138 | 18% |
| Eu–O | 2.323 | 1 | 0.0031 | 0.0032 | 0.0039 | 0.0049 | 0.0066 | 0.0085 | 47% |
| Eu–O | 2.323 | 1 | 0.0031 | 0.0032 | 0.0039 | 0.0049 | 0.0066 | 0.0085 | 46% |
| Eu–O | 2.324 | 1 | 0.0028 | 0.0030 | 0.0037 | 0.0046 | 0.0062 | 0.0079 | 41% |
| Eu–O | 2.326 | 1 | 0.0027 | 0.0029 | 0.0035 | 0.0044 | 0.0059 | 0.0075 | 40% |
| Eu–O | 2.328 | 1 | 0.0031 | 0.0032 | 0.0039 | 0.0049 | 0.0066 | 0.0085 | 46% |
| Eu–O | 2.336 | 1 | 0.0029 | 0.0031 | 0.0039 | 0.0049 | 0.0066 | 0.0085 | 40% |
| Eu–O | 2.336 | 1 | 0.0029 | 0.0031 | 0.0039 | 0.0049 | 0.0067 | 0.0086 | 40% |
| Eu–O | 2.339 | 1 | 0.0029 | 0.0031 | 0.0039 | 0.0049 | 0.0066 | 0.0085 | 40% |
| Eu–O | 2.339 | 1 | 0.0028 | 0.0030 | 0.0037 | 0.0046 | 0.0063 | 0.0080 | 40% |
| Eu–O | 2.339 | 1 | 0.0028 | 0.0030 | 0.0037 | 0.0047 | 0.0063 | 0.0081 | 39% |
| Eu–O | 2.343 | 1 | 0.0028 | 0.0030 | 0.0037 | 0.0047 | 0.0064 | 0.0081 | 39% |
| Eu–O | 2.344 | 1 | 0.0032 | 0.0034 | 0.0041 | 0.0052 | 0.0071 | 0.0091 | 45% |
| Eu–O | 2.344 | 1 | 0.0029 | 0.0031 | 0.0039 | 0.0050 | 0.0069 | 0.0088 | 42% |
| Eu–O | 2.347 | 1 | 0.0029 | 0.0031 | 0.0039 | 0.0050 | 0.0069 | 0.0088 | 42% |
| Eu–O | 2.352 | 1 | 0.0033 | 0.0034 | 0.0042 | 0.0053 | 0.0073 | 0.0094 | 44% |
| Eu–O | 2.353 | 1 | 0.0033 | 0.0034 | 0.0042 | 0.0053 | 0.0072 | 0.0093 | 43% |
| Eu–O | 2.354 | 1 | 0.0033 | 0.0035 | 0.0042 | 0.0054 | 0.0073 | 0.0094 | 43% |
| Eu–O | 2.368 | 1 | 0.0030 | 0.0033 | 0.0042 | 0.0053 | 0.0073 | 0.0094 | 40% |
| Eu–O | 2.369 | 1 | 0.0030 | 0.0033 | 0.0042 | 0.0054 | 0.0074 | 0.0096 | 39% |
| Eu–O | 2.372 | 1 | 0.0034 | 0.0036 | 0.0045 | 0.0057 | 0.0078 | 0.0101 | 42% |
| Eu–O | 2.375 | 1 | 0.0033 | 0.0035 | 0.0044 | 0.0056 | 0.0077 | 0.0099 | 38% |
| Eu–O | 2.376 | 1 | 0.0031 | 0.0033 | 0.0042 | 0.0054 | 0.0074 | 0.0095 | 33% |
| Eu–O | 2.378 | 1 | 0.0031 | 0.0033 | 0.0042 | 0.0054 | 0.0074 | 0.0095 | 33% |
| Eu–O | 2.378 | 1 | 0.0033 | 0.0035 | 0.0044 | 0.0056 | 0.0077 | 0.0099 | 38% |
| Eu–O | 2.386 | 1 | 0.0035 | 0.0038 | 0.0048 | 0.0061 | 0.0085 | 0.0110 | 35% |
| Eu–O | 2.391 | 1 | 0.0036 | 0.0038 | 0.0048 | 0.0062 | 0.0086 | 0.0111 | 36% |
| Eu–O | 2.392 | 1 | 0.0029 | 0.0032 | 0.0041 | 0.0053 | 0.0072 | 0.0093 | 35% |
| Eu–O | 2.393 | 1 | 0.0029 | 0.0032 | 0.0041 | 0.0053 | 0.0073 | 0.0094 | 35% |
| Eu–O | 2.397 | 1 | 0.0029 | 0.0032 | 0.0042 | 0.0055 | 0.0076 | 0.0097 | 35% |
| Eu–O | 2.401 | 1 | 0.0035 | 0.0037 | 0.0048 | 0.0062 | 0.0086 | 0.0111 | 37% |
| Eu–O | 2.403 | 1 | 0.0035 | 0.0037 | 0.0048 | 0.0062 | 0.0085 | 0.0110 | 37% |
| Eu–O | 2.403 | 1 | 0.0031 | 0.0034 | 0.0044 | 0.0058 | 0.0080 | 0.0103 | 32% |
| Eu–O | 2.404 | 1 | 0.0033 | 0.0036 | 0.0046 | 0.0060 | 0.0083 | 0.0108 | 32% |
| Eu–O | 2.404 | 1 | 0.0031 | 0.0034 | 0.0044 | 0.0058 | 0.0080 | 0.0103 | 32% |
| Eu–O | 2.405 | 1 | 0.0032 | 0.0036 | 0.0046 | 0.0060 | 0.0082 | 0.0106 | 32% |
| Eu–O | 2.410 | 1 | 0.0031 | 0.0035 | 0.0046 | 0.0060 | 0.0083 | 0.0107 | 32% |
| Eu–O | 2.417 | 1 | 0.0037 | 0.0040 | 0.0052 | 0.0068 | 0.0095 | 0.0124 | 32% |
| Eu–O | 2.418 | 1 | 0.0038 | 0.0041 | 0.0053 | 0.0069 | 0.0096 | 0.0125 | 32% |
| Eu–O | 2.418 | 1 | 0.0030 | 0.0034 | 0.0044 | 0.0058 | 0.0080 | 0.0104 | 33% |
| Eu–O | 2.432 | 1 | 0.0032 | 0.0036 | 0.0048 | 0.0063 | 0.0088 | 0.0114 | 30% |
| Eu–O | 2.452 | 1 | 0.0039 | 0.0042 | 0.0055 | 0.0072 | 0.0100 | 0.0130 | 26% |
| Eu–O | 2.463 | 1 | 0.0040 | 0.0043 | 0.0057 | 0.0076 | 0.0107 | 0.0139 | 25% |
| Eu–O | 2.476 | 1 | 0.0040 | 0.0044 | 0.0059 | 0.0078 | 0.0109 | 0.0142 | 24% |
| Eu–O | 2.481 | 1 | 0.0040 | 0.0044 | 0.0059 | 0.0079 | 0.0110 | 0.0144 | 23% |
| Eu–O | 2.482 | 1 | 0.0040 | 0.0044 | 0.0059 | 0.0079 | 0.0111 | 0.0144 | 23% |
| Eu–O | 2.487 | 1 | 0.0041 | 0.0046 | 0.0062 | 0.0083 | 0.0117 | 0.0153 | 22% |
| Eu–O | 2.492 | 1 | 0.0042 | 0.0047 | 0.0063 | 0.0085 | 0.0120 | 0.0157 | 21% |
| Eu–O | 2.494 | 1 | 0.0042 | 0.0047 | 0.0064 | 0.0085 | 0.0121 | 0.0158 | 21% |

Where a shell is narrow, a measurement sees its thermal σ² and the static variance of its lengths added together. By kind, and split at any gap of over 0.2 Å, these are:

| Pair | Contacts in the primitive cell | Mean length (Å) | Static variance (Å²) | Thermal σ² at 20 K (Å²) | At 300 K | Range of lengths (Å) | Range of σ² at 300 K |
| --- | --- | --- | --- | --- | --- | --- | --- |
| Cr–O | 12 | 1.992 | 0.0004 | 0.0029 | 0.0038 | 1.963 to 2.008 | 0.0034 to 0.0040 |
| Nb–O | 48 | 2.017 | 0.0217 | 0.0025 | 0.0037 | 1.832 to 2.279 | 0.0020 to 0.0076 |
| Eu–O | 48 | 2.389 | 0.0025 | 0.0033 | 0.0059 | 2.323 to 2.494 | 0.0044 to 0.0085 |

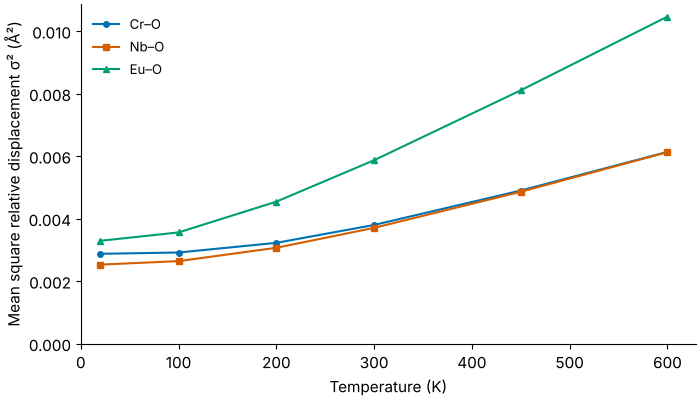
The mean σ² of each kind of near contact in S2. A stiff bond has a small value that rises slowly.

#### Pair distribution

Every pair within 13.5 Å adds a Gaussian of variance σ² at its distance. With ρᵢⱼ(r) the pairs of two elements per Å and per atom, each counted from both of its atoms, ρ the atoms per Å³ and w an element's weight, G(r) = Σ wᵢ·wⱼ·ρᵢⱼ(r)/(⟨w⟩²·r) − 4πr·ρ. Here ρ = 1/11.992. For X-rays w is taken as the atomic number, and for neutrons it is the natural element's scattering length in pymatgen's table. At 300 K, in 1/Å²:

| r (Å) | X-rays | neutrons |
| --- | --- | --- |
| 1.20 | −1.26 | −1.26 |
| 1.30 | −1.36 | −1.36 |
| 1.40 | −1.47 | −1.47 |
| 1.50 | −1.57 | −1.57 |
| 1.60 | −1.68 | −1.68 |
| 1.70 | −1.77 | −1.76 |
| 1.80 | −0.68 | −0.10 |
| 1.90 | 0.22 | 1.24 |
| 2.00 | 0.35 | 1.42 |
| 2.10 | −1.25 | −0.83 |
| 2.20 | −0.89 | −0.41 |
| 2.30 | 1.10 | 1.36 |
| 2.40 | 1.75 | 2.19 |
| 2.50 | −0.79 | −0.10 |
| 2.60 | −2.17 | −0.99 |
| 2.70 | −2.29 | 0.39 |
| 2.80 | −2.23 | 1.46 |
| 2.90 | −2.32 | 1.31 |
| 3.00 | −2.36 | 0.24 |
| 3.10 | −2.33 | −0.83 |
| 3.20 | −2.57 | −1.45 |
| 3.30 | −1.07 | −1.39 |
| 3.40 | 1.69 | −0.99 |
| 3.50 | 5.62 | −0.28 |
| 3.60 | 3.96 | −0.63 |
| 3.70 | 2.04 | −1.14 |
| 3.80 | 3.92 | −0.85 |
| 3.90 | 6.11 | 0.85 |
| 4.00 | 5.74 | 2.84 |
| 4.10 | 1.94 | 2.42 |
| 4.20 | −0.61 | 0.22 |
| 4.30 | −1.30 | −0.56 |
| 4.40 | −1.17 | 0.12 |
| 4.50 | −1.53 | 0.38 |
| 4.60 | −2.03 | 0.19 |
| 4.70 | −2.18 | −0.05 |
| 4.80 | −1.91 | −0.05 |
| 4.90 | −1.88 | 0.17 |
| 5.00 | −2.70 | −0.73 |
| 5.10 | −1.69 | −0.71 |
| 5.20 | 1.50 | 0.77 |
| 5.30 | 0.65 | 0.64 |
| 5.40 | −1.33 | −0.24 |
| 5.50 | −0.31 | −0.08 |
| 5.60 | −2.38 | −1.18 |
| 5.70 | −2.73 | −1.49 |
| 5.80 | −1.77 | −0.55 |
| 5.90 | −0.99 | 0.33 |
| 6.00 | −0.61 | −0.20 |
| 6.10 | 0.72 | −1.08 |
| 6.20 | 1.86 | −0.87 |
| 6.30 | 2.09 | −0.20 |
| 6.40 | 2.94 | 0.84 |
| 6.50 | 2.41 | 1.26 |
| 6.60 | 1.58 | 0.58 |
| 6.70 | 1.42 | 0.15 |
| 6.80 | 1.46 | 0.22 |
| 6.90 | 1.55 | 0.67 |
| 7.00 | 1.06 | 0.74 |
| 7.10 | −0.73 | 0.09 |
| 7.20 | −2.67 | −0.60 |
| 7.30 | −1.83 | −0.03 |
| 7.40 | 0.09 | 0.73 |
| 7.50 | 1.75 | 1.24 |
| 7.60 | 3.89 | 1.87 |
| 7.70 | 0.41 | 0.46 |
| 7.80 | −2.51 | −0.86 |
| 7.90 | −2.05 | −0.70 |
| 8.00 | −1.02 | −0.35 |

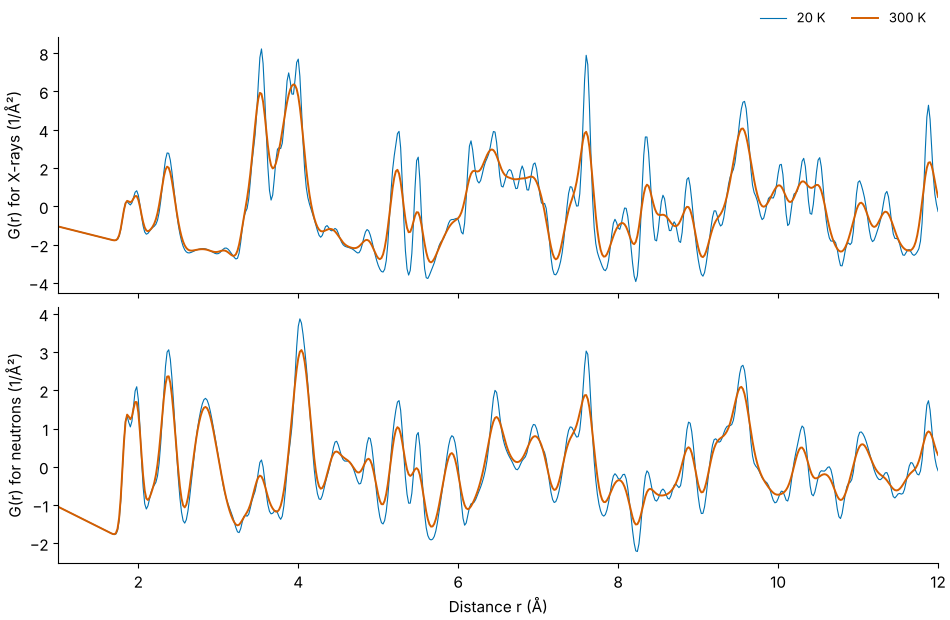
The reduced pair distribution function of S2 at 20 and 300 K, weighted for X-rays and for neutrons. The peaks' widths come from harmonic vibration alone, with no instrument's blur.

#### Kinetic energies and isotopes

An atom's kinetic energy K is half of its share of every mode's energy, and its mean force constant is its mass times its mean square angular frequency. K exceeds the classical 3kT/2 by an amount that, when hot, goes as the force constant over the mass, so among one element's sites the stiffest draws the heavy isotopes most. Modes too soft to count elsewhere are given their classical energy here. For a nominal isotope one unit heavier than the element's mean mass m, whether or not it has one, ln β = (K/kT − 3/2)/(m + 1), to first order in the mass. For the first site below at 300 K that is (53.358/25.852 − 1.5)/(16.00 + 1) = 33.18×10⁻³. Between two phases at equilibrium the difference of their 1000 ln β is the vibrational part of the fractionation, per thousand. In the heaviest elements the nucleus's size matters more.

| Element | Atoms | Nearest neighbour (Å) | K at 20 K (meV) | K at 300 K | K at 600 K | Force constant (N/m) | 1000 ln β at 300 K | At 600 K |
| --- | --- | --- | --- | --- | --- | --- | --- | --- |
| O | 1 | 1.980 | 40.856 | 53.358 | 85.427 | 206 | 33.18 | 8.96 |
| O | 1 | 1.841 | 41.099 | 54.474 | 86.239 | 229 | 35.72 | 9.88 |
| O | 1 | 1.972 | 41.694 | 53.988 | 85.802 | 216 | 34.61 | 9.38 |
| O | 1 | 1.972 | 41.664 | 53.958 | 85.784 | 215 | 34.54 | 9.36 |
| O | 1 | 1.978 | 41.159 | 53.532 | 85.524 | 208 | 33.57 | 9.07 |
| O | 1 | 1.980 | 41.204 | 53.546 | 85.531 | 208 | 33.61 | 9.07 |
| O | 1 | 1.852 | 41.043 | 54.285 | 86.097 | 225 | 35.29 | 9.72 |
| O | 1 | 1.853 | 41.136 | 54.328 | 86.119 | 226 | 35.38 | 9.74 |
| O | 1 | 1.847 | 41.238 | 54.492 | 86.234 | 229 | 35.76 | 9.87 |
| O | 1 | 1.979 | 40.871 | 53.368 | 85.433 | 206 | 33.20 | 8.96 |
| O | 1 | 1.973 | 42.056 | 54.176 | 85.905 | 218 | 35.04 | 9.50 |
| O | 1 | 1.971 | 41.572 | 53.913 | 85.760 | 215 | 34.44 | 9.33 |
| O | 1 | 1.848 | 40.855 | 54.212 | 86.065 | 224 | 35.12 | 9.68 |
| O | 1 | 1.852 | 41.190 | 54.373 | 86.147 | 226 | 35.49 | 9.77 |
| O | 1 | 1.842 | 41.101 | 54.461 | 86.230 | 229 | 35.69 | 9.87 |
| O | 1 | 1.849 | 41.263 | 54.483 | 86.224 | 229 | 35.74 | 9.86 |
| O | 1 | 2.004 | 42.587 | 54.344 | 85.977 | 220 | 35.42 | 9.58 |
| O | 1 | 1.963 | 41.768 | 54.177 | 85.926 | 219 | 35.04 | 9.52 |
| O | 1 | 2.008 | 42.539 | 54.301 | 85.950 | 219 | 35.32 | 9.55 |
| O | 1 | 1.963 | 41.818 | 54.215 | 85.948 | 220 | 35.13 | 9.55 |
| O | 1 | 1.908 | 42.962 | 55.039 | 86.460 | 234 | 37.00 | 10.13 |
| O | 1 | 1.836 | 41.460 | 54.602 | 86.309 | 231 | 36.01 | 9.96 |
| O | 1 | 1.909 | 42.983 | 55.044 | 86.461 | 234 | 37.01 | 10.13 |
| O | 1 | 1.837 | 41.396 | 54.540 | 86.269 | 230 | 35.87 | 9.91 |
| O | 1 | 1.964 | 41.752 | 54.165 | 85.919 | 219 | 35.01 | 9.51 |
| O | 1 | 2.005 | 42.574 | 54.335 | 85.972 | 220 | 35.40 | 9.58 |
| O | 1 | 1.964 | 41.675 | 54.117 | 85.892 | 218 | 34.90 | 9.48 |
| O | 1 | 2.006 | 42.913 | 54.517 | 86.072 | 223 | 35.81 | 9.69 |
| O | 1 | 1.907 | 43.040 | 55.096 | 86.494 | 235 | 37.13 | 10.17 |
| O | 1 | 1.832 | 41.242 | 54.502 | 86.261 | 230 | 35.78 | 9.90 |
| O | 1 | 1.908 | 43.008 | 55.066 | 86.475 | 234 | 37.06 | 10.15 |
| O | 1 | 1.836 | 41.467 | 54.599 | 86.306 | 231 | 36.00 | 9.96 |
| Cr | 1 | 1.964 | 28.592 | 46.354 | 81.517 | 332 | 5.53 | 1.45 |
| Cr | 1 | 1.963 | 28.612 | 46.364 | 81.522 | 332 | 5.54 | 1.45 |
| Nb | 1 | 1.848 | 24.980 | 45.719 | 81.288 | 566 | 2.86 | 0.77 |
| Nb | 1 | 1.852 | 25.006 | 45.714 | 81.283 | 565 | 2.86 | 0.77 |
| Nb | 1 | 1.842 | 24.644 | 45.609 | 81.234 | 558 | 2.81 | 0.76 |
| Nb | 1 | 1.841 | 24.646 | 45.608 | 81.233 | 558 | 2.81 | 0.76 |
| Nb | 1 | 1.837 | 23.864 | 45.042 | 80.900 | 505 | 2.58 | 0.69 |
| Nb | 1 | 1.832 | 23.831 | 45.050 | 80.907 | 507 | 2.58 | 0.69 |
| Nb | 1 | 1.836 | 23.823 | 45.029 | 80.894 | 505 | 2.57 | 0.69 |
| Nb | 1 | 1.836 | 23.823 | 45.029 | 80.893 | 504 | 2.57 | 0.69 |
| Eu | 1 | 2.324 | 13.515 | 40.629 | 78.500 | 229 | 0.47 | 0.12 |
| Eu | 1 | 2.323 | 13.476 | 40.634 | 78.504 | 230 | 0.47 | 0.12 |
| Eu | 1 | 2.328 | 13.527 | 40.635 | 78.503 | 230 | 0.47 | 0.12 |
| Eu | 1 | 2.323 | 13.479 | 40.634 | 78.504 | 230 | 0.47 | 0.12 |
| Eu | 1 | 2.326 | 13.467 | 40.621 | 78.496 | 228 | 0.47 | 0.12 |
| Eu | 1 | 2.343 | 13.482 | 40.628 | 78.500 | 229 | 0.47 | 0.12 |

### Limits

The motion is harmonic, so the peaks are symmetric. These values have no error bar of their own. The potential has no spins, so magnetic order, its heat capacity and its coupling to the lattice are left out. No separate long-range electric term is added to the phonons, so the splitting of longitudinal from transverse optical modes is missing at Γ and rough near it. Neutrons are strongly absorbed by natural Eu, and that absorption is left out.

